# Simulated properties of Fr5Hg, polymorph S147

Fr5Hg is treated as an alloy, with no charges. A structure search gave the polymorphs and their orderings their names. “The learned potential” is the interatomic potential of that search. PET-MAD and PET-OMat are open learned potentials, and are named wherever they're used. Our DFT code, like VASP, is a plane-wave DFT code. These logs supplement a report on the compound, whose other calculations supply the inputs that aren't derived here.

S147, an ordered state, as relaxed in r²SCAN+rVV10 with no U, in fractional coordinates:
P1; a 5.272, b 9.519, c 44.633, α 90.6, β 92.0, γ 90.1
Fr 0.583 0.942 0.118
Fr 0.444 0.245 0.017
Fr 0.194 0.839 0.318
Fr 0.121 0.152 0.217
Fr 0.778 0.740 0.519
Fr 0.702 0.047 0.418
Fr 0.723 0.035 0.614
Fr 0.766 0.035 0.719
Fr 0.387 0.539 0.918
Fr 0.328 0.848 0.817
Fr 0.058 0.442 0.117
Fr 0.973 0.747 0.019
Fr 0.686 0.336 0.318
Fr 0.600 0.652 0.218
Fr 0.270 0.238 0.517
Fr 0.202 0.548 0.420
Fr 0.235 0.529 0.613
Fr 0.257 0.540 0.719
Fr 0.885 0.041 0.916
Fr 0.809 0.350 0.814
Hg 0.248 0.200 0.667
Hg 0.242 0.870 0.666
Hg 0.743 0.700 0.666
Hg 0.749 0.369 0.667
Fr has 0 to 9 neighbours at 3.83–5.19 Å; Hg has 8 neighbours at 3.08–3.99 Å (uncounted ones from 3.15).

A calculation below may use another cell or other axes, or relax the structure again.

## Elastic constants of Fr5Hg, polymorph S147

The elastic tensor says how hard the crystal is to deform in each way, and so whether it is mechanically stable, how stiff a polycrystal or a film of it would be, and how fast sound travels in it. It is found here by straining the cell a little, relaxing the atoms and reading the stress.

### The set-up

The calculations are in VASP, with the projector augmented-wave method, plane waves up to 600 eV and r²SCAN+rVV10. The cell has 24 atoms, and its k-mesh is 8×5×1, centred on Γ. Since it is treated as a metal, as this cell has no gap at rest in this functional without spin polarisation, the levels are filled by linear tetrahedra, without Blöchl's correction and ignoring SIGMA, and the strains are twice the usual ones. Both lessen the swing of the shear constants with the mesh. There is no spin polarisation or spin–orbit coupling. Every distorted cell keeps that mesh and the same Fourier grids, of which the finer is 80×144×640, so that the errors of the grids cancel between cells. VASP calculates one fixed geometry at a time, which is called a point, and a quasi-Newton optimiser outside it moves the atoms between points, with a first guess at the curvatures that it corrects as it goes. The first point of a run starts from rough orbitals in PBE.

These settings move the minimum a little, so the cell was relaxed again, from where an earlier relaxation had ended, and then the atoms alone. The points' volumes were 2238.43, 2238.43, 2193.94, 2236.55, 2232.04, 2232.04, 2187.68, 2234.10, 2234.63, 2233.80, 2231.93, 2230.10, 2230.10, 2185.77, 2231.44, 2231.44, 2231.44, 2231.44, 2231.44, 2231.44, 2231.44, 2231.44, 2231.44, 2231.44, 2231.44, 2231.44, 2231.44, 2231.44, 2231.44, 2231.44, 2231.44, 2231.44 and 2231.44 Å³. A soft crystal's stress depends strongly on where its atoms sit, so the limit on forces is 3 meV/Å, or 6 after eight points. A relaxation that never meets its limits ends by calculating its best geometry again. VASP's input for the last of these points was:

```
ENCUT = 600
PREC = Normal
LASPH = True
GGA_COMPAT = False
LMAXMIX = 6
LREAL = False
ISIF = 2
ALGO = Normal
EDIFF = 1.2e-06
NELM = 100
NELMIN = 14
NBANDS = 152
ISMEAR = -4
SIGMA = 0.03
NGXF = 80
NGYF = 144
NGZF = 640
NGX = 36
NGY = 60
NGZ = 288
AMIX = 0.4
AMIX_MAG = 0.6
BMIX_MAG = 0.3
AMIN = 0.002
METAGGA = R2SCAN
LUSE_VDW = True
IVDW_NL = 2
BPARAM = 11.95
CPARAM = 0.0093
```

The run was last resumed at point 30, which starts the electrons afresh. There they settled in these cycles, whose columns are the step, the energy in eV, its change, the change of the band energy, the number of evaluations, and the residuals of the orbitals and of the density:

```
DAV:   1    -0.143497991232E+04   -0.14350E+04   -0.73955E+00  8055   0.831E+00    0.140E+01
DAV:   2    -0.143475015620E+04    0.22976E+00   -0.40962E+00 11310   0.306E+00    0.414E+00
DAV:   3    -0.143477574806E+04   -0.25592E-01   -0.12765E-01  9885   0.881E-01    0.243E+00
DAV:   4    -0.143478065608E+04   -0.49080E-02   -0.36016E-02 11280   0.432E-01    0.105E+00
DAV:   5    -0.143478460087E+04   -0.39448E-02   -0.10691E-02  9135   0.242E-01    0.169E-01
DAV:   6    -0.143478572584E+04   -0.11250E-02   -0.27374E-03 10485   0.125E-01    0.991E-02
DAV:   7    -0.143478627019E+04   -0.54435E-03   -0.77628E-04  9540   0.666E-02    0.737E-02
DAV:   8    -0.143478653451E+04   -0.26433E-03   -0.33663E-04  8565   0.433E-02    0.236E-02
DAV:   9    -0.143478662613E+04   -0.91619E-04   -0.14795E-04  8340   0.290E-02    0.138E-02
DAV:  10    -0.143478666543E+04   -0.39297E-04   -0.64481E-05  8190   0.190E-02    0.644E-03
DAV:  11    -0.143478667781E+04   -0.12381E-04   -0.26793E-05  7785   0.121E-02    0.438E-03
DAV:  12    -0.143478668036E+04   -0.25466E-05   -0.91719E-06  7230   0.752E-03    0.261E-03
DAV:  13    -0.143478668086E+04   -0.49861E-06   -0.15552E-06  5625   0.389E-03    0.937E-04
DAV:  14    -0.143478668097E+04   -0.11562E-06   -0.34049E-07  4455   0.287E-03
```

For each point the next listing has VASP's last cycle, its energy in eV and its stress, and then the largest force. The stress is in kbar, in the order xx, yy, zz, xy, yz, zx, and is positive in compression. Below, stresses are multiplied by −0.1, to be in GPa and positive in tension, and are put in the order xx, yy, zz, yz, xz, xy.

```
point 1
DAV:  13    -0.143473927717E+04   -0.10867E-05   -0.19301E-06  5032   0.481E-03
   1 F= -.14347393E+04 E0= -.14347393E+04  d E =0.000000E+00
  in kB       0.53605    -0.83696    -0.33854    -0.15457     0.00400    -0.13945
  largest force 34.3 meV/Å
point 2
DAV:  13    -0.143473927717E+04   -0.10869E-05   -0.19301E-06  5032   0.481E-03
   1 F= -.14347393E+04 E0= -.14347393E+04  d E =0.000000E+00
  in kB       0.53605    -0.83696    -0.33854    -0.15457     0.00400    -0.13945
  largest force 34.3 meV/Å
point 3
DAV:  11    -0.143473360334E+04   -0.86487E-06   -0.19296E-06  4864   0.695E-03
   1 F= -.14347336E+04 E0= -.14347336E+04  d E =0.000000E+00
  in kB       1.06035    -0.27124     0.18537    -0.14700    -0.00645    -0.15017
  largest force 38.8 meV/Å
point 4
DAV:  15    -0.143476533426E+04   -0.23242E-06   -0.62045E-07  3896   0.563E-03
   1 F= -.14347653E+04 E0= -.14347653E+04  d E =0.000000E+00
  in kB       0.02968    -0.41854    -0.16353    -0.06563    -0.05880    -0.08372
  largest force 23.8 meV/Å
point 5
DAV:  14    -0.143477400199E+04   -0.67775E-06   -0.12642E-06  4336   0.574E-03
   1 F= -.14347740E+04 E0= -.14347740E+04  d E =0.000000E+00
  in kB      -0.26968    -0.19145    -0.12100    -0.01213    -0.01446    -0.00205
  largest force 21.3 meV/Å
point 6
DAV:  13    -0.143477400209E+04   -0.51293E-06   -0.20376E-06  5775   0.416E-03
   1 F= -.14347740E+04 E0= -.14347740E+04  d E =0.000000E+00
  in kB      -0.26996    -0.18451    -0.11717    -0.01127    -0.01383     0.00025
  largest force 21.1 meV/Å
point 7
DAV:  12    -0.143476402462E+04   -0.10357E-05   -0.97919E-07  4455   0.573E-03
   1 F= -.14347640E+04 E0= -.14347640E+04  d E =0.000000E+00
  in kB       0.41669     0.49741     0.33009     0.00602    -0.03950    -0.00046
  largest force 20.9 meV/Å
point 8
DAV:  12    -0.143477532230E+04   -0.98271E-06   -0.15734E-06  5190   0.580E-03
   1 F= -.14347753E+04 E0= -.14347753E+04  d E =0.000000E+00
  in kB      -0.05109    -0.21820    -0.26949     0.05382    -0.00046    -0.00370
  largest force 22.3 meV/Å
point 9
DAV:  10    -0.143477856796E+04   -0.72163E-06   -0.14472E-06  5040   0.601E-03
   1 F= -.14347786E+04 E0= -.14347786E+04  d E =0.000000E+00
  in kB      -0.19297    -0.19890    -0.22622     0.00747    -0.02242    -0.01101
  largest force 10.5 meV/Å
point 10
DAV:  11    -0.143477986922E+04   -0.10578E-06   -0.79948E-07  4425   0.514E-03
   1 F= -.14347799E+04 E0= -.14347799E+04  d E =0.000000E+00
  in kB      -0.21665    -0.21668    -0.19538    -0.00388    -0.01862    -0.00668
  largest force 12.7 meV/Å
point 11
DAV:  11    -0.143478190217E+04   -0.12955E-07   -0.10958E-05  9000   0.134E-02
   1 F= -.14347819E+04 E0= -.14347819E+04  d E =0.000000E+00
  in kB      -0.22956    -0.19516    -0.19310    -0.00830     0.00056     0.00447
  largest force 15.8 meV/Å
point 12
DAV:  12    -0.143478304491E+04   -0.58891E-06   -0.21956E-06  6120   0.573E-03
   1 F= -.14347830E+04 E0= -.14347830E+04  d E =0.000000E+00
  in kB      -0.19847    -0.13676    -0.15671    -0.02292     0.00901     0.00196
  largest force 9.3 meV/Å
point 13
DAV:  13    -0.143478304544E+04   -0.89102E-06   -0.36910E-06  6210   0.524E-03
   1 F= -.14347830E+04 E0= -.14347830E+04  d E =0.000000E+00
  in kB      -0.20076    -0.14070    -0.16018    -0.02275     0.00762     0.00197
  largest force 9.8 meV/Å
point 14
DAV:  11    -0.143477245312E+04   -0.50732E-07   -0.31022E-06  5880   0.698E-03
   1 F= -.14347725E+04 E0= -.14347725E+04  d E =0.000000E+00
  in kB       0.40946     0.65968     0.27832    -0.03025    -0.04302    -0.01571
  largest force 14.9 meV/Å
point 15
DAV:  11    -0.143478331685E+04   -0.89801E-06   -0.28866E-06  6735   0.850E-03
   1 F= -.14347833E+04 E0= -.14347833E+04  d E =0.000000E+00
  in kB      -0.13909    -0.19488    -0.21483     0.02550     0.01429     0.00568
  largest force 12.0 meV/Å
point 16
DAV:   5    -0.143478331839E+04   -0.69773E-07   -0.50327E-07  4395   0.407E-03
   1 F= -.14347833E+04 E0= -.14347833E+04  d E =0.000000E+00
  in kB      -0.13112    -0.19085    -0.20971     0.02597     0.01503     0.00606
  largest force 12.2 meV/Å
point 17
DAV:  11    -0.143478304983E+04   -0.15643E-06   -0.36362E-06  7350   0.745E-03
   1 F= -.14347830E+04 E0= -.14347830E+04  d E =0.000000E+00
  in kB      -0.13510    -0.19451    -0.21715     0.01941     0.01688     0.01029
  largest force 19.8 meV/Å
point 18
DAV:   9    -0.143478374782E+04   -0.15705E-06   -0.42683E-06  6930   0.128E-02
   1 F= -.14347837E+04 E0= -.14347837E+04  d E =0.000000E+00
  in kB      -0.14180    -0.19925    -0.22018     0.02055     0.01598     0.00797
  largest force 5.6 meV/Å
point 19
DAV:  14    -0.143478400306E+04    0.26037E-06   -0.68836E-07  4395   0.517E-03
   1 F= -.14347840E+04 E0= -.14347840E+04  d E =0.000000E+00
  in kB      -0.13859    -0.20102    -0.22168     0.02165     0.01756     0.01391
  largest force 9.7 meV/Å
point 20
DAV:  18    -0.143478402879E+04   -0.56908E-06   -0.88536E-07  4485   0.405E-03
   1 F= -.14347840E+04 E0= -.14347840E+04  d E =0.000000E+00
  in kB      -0.14486    -0.21841    -0.23597     0.02699     0.02062     0.01956
  largest force 27.4 meV/Å
point 21
DAV:  14    -0.143478267089E+04   -0.32414E-07   -0.10986E-05  8070   0.126E-02
   1 F= -.14347827E+04 E0= -.14347827E+04  d E =0.000000E+00
  in kB      -0.07001    -0.14864    -0.18231     0.02707     0.02372     0.02515
  largest force 126.9 meV/Å
point 22
DAV:  16    -0.143478434266E+04   -0.59107E-06   -0.14483E-06  5595   0.427E-03
   1 F= -.14347843E+04 E0= -.14347843E+04  d E =0.000000E+00
  in kB      -0.12260    -0.20049    -0.22095     0.02796     0.02068     0.01910
  largest force 12.1 meV/Å
point 23
DAV:  14    -0.143478498011E+04   -0.39116E-07   -0.18379E-07  4320   0.221E-03
   1 F= -.14347850E+04 E0= -.14347850E+04  d E =0.000000E+00
  in kB      -0.11536    -0.20515    -0.21792     0.02967     0.01818     0.01547
  largest force 5.8 meV/Å
point 24
DAV:  14    -0.143478532214E+04   -0.60048E-07   -0.32507E-07  4365   0.351E-03
   1 F= -.14347853E+04 E0= -.14347853E+04  d E =0.000000E+00
  in kB      -0.10035    -0.20853    -0.21491     0.03526     0.01304     0.00409
  largest force 7.8 meV/Å
point 25
DAV:  14    -0.143478553761E+04   -0.21359E-07   -0.15510E-07  4410   0.243E-03
   1 F= -.14347855E+04 E0= -.14347855E+04  d E =0.000000E+00
  in kB      -0.09922    -0.21546    -0.22435     0.03656     0.01363     0.00508
  largest force 8.3 meV/Å
point 26
DAV:  14    -0.143478581059E+04   -0.83455E-08   -0.10804E-07  4365   0.156E-03
   1 F= -.14347858E+04 E0= -.14347858E+04  d E =0.000000E+00
  in kB      -0.09889    -0.22068    -0.22957     0.03626     0.01507     0.00905
  largest force 4.7 meV/Å
point 27
DAV:  14    -0.143478617151E+04   -0.46399E-07   -0.21512E-07  4365   0.260E-03
   1 F= -.14347862E+04 E0= -.14347862E+04  d E =0.000000E+00
  in kB      -0.08786    -0.22713    -0.22903     0.04001     0.01439     0.00966
  largest force 4.9 meV/Å
point 28
DAV:  14    -0.143478649023E+04   -0.69904E-07   -0.27577E-07  4365   0.294E-03
   1 F= -.14347865E+04 E0= -.14347865E+04  d E =0.000000E+00
  in kB      -0.07548    -0.23345    -0.22675     0.04402     0.01156     0.00602
  largest force 4.3 meV/Å
point 29
DAV:  14    -0.143478668112E+04   -0.29700E-07   -0.16580E-07  4320   0.245E-03
   1 F= -.14347867E+04 E0= -.14347867E+04  d E =0.000000E+00
  in kB      -0.07286    -0.24060    -0.23231     0.04647     0.00967     0.00494
  largest force 2.6 meV/Å
point 30
DAV:  14    -0.143478668097E+04   -0.11562E-06   -0.34049E-07  4455   0.287E-03
   1 F= -.14347867E+04 E0= -.14347867E+04  d E =0.000000E+00
  in kB      -0.07402    -0.24142    -0.23295     0.04649     0.00954     0.00506
  largest force 2.6 meV/Å
point 31
DAV:  14    -0.143478670797E+04   -0.24211E-07   -0.16557E-07  4410   0.214E-03
   1 F= -.14347867E+04 E0= -.14347867E+04  d E =0.000000E+00
  in kB      -0.07283    -0.24270    -0.23361     0.04704     0.01139     0.00981
  largest force 5.5 meV/Å
point 32
DAV:  14    -0.143478684379E+04   -0.23982E-07   -0.18890E-07  4365   0.215E-03
   1 F= -.14347868E+04 E0= -.14347868E+04  d E =0.000000E+00
  in kB      -0.07207    -0.24328    -0.23336     0.04776     0.01145     0.01156
  largest force 1.7 meV/Å
point 33
DAV:  14    -0.143478684383E+04   -0.55661E-09   -0.11068E-08  4185   0.641E-04
   1 F= -.14347868E+04 E0= -.14347868E+04  d E =0.000000E+00
  in kB      -0.07194    -0.24311    -0.23313     0.04772     0.01144     0.01156
  largest force 1.7 meV/Å
```

The last point's cell, and its atoms' positions in Å and forces in eV/Å, follow. The atoms are in the order 4 Hg and 20 Fr.

```
  volume of cell :     2231.44
      direct lattice vectors                 reciprocal lattice vectors
     5.402819500 -0.026380000 -0.060693500     0.185194997  0.001384979  0.008874200
     0.065556900 -9.293826700  0.082366900    -0.000549131 -0.107620842 -0.002105940
     2.124623900  0.859408000-44.472740800    -0.000253759 -0.000201212 -0.022501695

 POSITION                                       TOTAL-FORCE (eV/Angst)
 -----------------------------------------------------------------------------------
      2.22007     -7.11751    -14.74960         0.001187      0.000153      0.000328
      2.18236     -0.91831    -14.79902         0.000946     -0.000126     -0.000222
      4.88935     -2.48396    -14.81875        -0.000045      0.000102     -0.000404
      4.91721     -5.57812    -14.79066        -0.000287      0.000303      0.000648
      4.76796      0.27038    -39.29494        -0.000223     -0.000327      0.000320
      4.63679     -6.02809    -43.67355        -0.000196      0.000992     -0.000211
      2.27851     -1.04352    -30.36633        -0.000613     -0.000630     -0.000170
      2.19964     -7.33004    -34.75114        -0.000556     -0.000038      0.000234
      5.04449     -2.46615    -21.50642        -0.000478     -0.000691     -0.000000
      5.09476     -8.71229    -25.89365        -0.000418     -0.000806      0.000481
      4.91332     -8.69765    -17.12941        -0.000062     -0.000681     -0.000726
      4.96047     -8.65833    -12.39683         0.000968      0.000525     -0.000660
      2.34799     -3.89962     -3.65976         0.000143     -0.000821     -0.000071
      2.21106     -0.87548     -8.12972         0.000087     -0.000034      0.000100
      2.08351     -4.36367    -39.22033        -0.000289      0.000431      0.000044
      7.32907     -1.39273    -43.74919         0.000126     -0.000486      0.000755
      4.98525     -5.70419    -30.35698        -0.000285     -0.000466      0.000157
      4.88783     -2.69483    -34.82231        -0.000567     -0.000703     -0.000016
      2.36207     -7.10044    -21.42677        -0.000302     -0.000450     -0.000575
      2.34500     -4.05460    -25.90655        -0.000400     -0.000222      0.000582
      2.18087     -4.03732    -17.14174         0.000132      0.001154      0.000381
      2.22602     -4.00009    -12.40692         0.000690      0.000809     -0.000707
      5.06627     -8.56373     -3.64973         0.000323      0.001670     -0.000074
      4.93299     -5.53651     -8.11194         0.000119      0.000341     -0.000194
 -----------------------------------------------------------------------------------
    total drift:                               -0.001550      0.002125     -0.001219
```

This is the unstrained structure of polymorph S147. Reduced by its symmetry, with the conventional cell in Å and degrees and one atom of each site, it is:

```
P1; a 5.403, b 9.294, c 44.532, α 91.6, β 93.4, γ 90.7
Fr 0.535 0.949 0.117
Fr 0.463 0.262 0.017
Fr 0.151 0.825 0.317
Fr 0.089 0.139 0.217
Fr 0.740 0.692 0.517
Fr 0.702 0.011 0.417
Fr 0.746 0.031 0.614
Fr 0.797 0.045 0.721
Fr 0.397 0.574 0.917
Fr 0.336 0.890 0.817
Fr 0.032 0.449 0.117
Fr 0.967 0.762 0.017
Fr 0.646 0.325 0.317
Fr 0.592 0.639 0.217
Fr 0.237 0.192 0.517
Fr 0.199 0.510 0.417
Fr 0.246 0.531 0.614
Fr 0.297 0.545 0.721
Fr 0.894 0.073 0.917
Fr 0.834 0.390 0.818
Hg 0.270 0.204 0.667
Hg 0.272 0.871 0.667
Hg 0.771 0.704 0.667
Hg 0.772 0.371 0.667
Fr has 0 or 7 neighbours at 3.89–4.74 Å; Hg has 9 neighbours at 3.09–3.93 Å.
```

Tensors and directions refer to the Cartesian frame of the conventional cell's vectors. In it the conventional cell's vectors, in Å, are:

```
a = 5.4028 -0.0264 -0.0607
b = -0.0656 9.2938 -0.0824
c = -2.1246 -0.8594 44.4727
```

### The strained cells

Hooke's law in Voigt's notation is σ = C ε, where the indices 1 to 6 stand for xx, yy, zz, yz, xz and xy, and a shear is the engineering strain, twice the tensor's entry. The symmetry of this cell leaves 21 independent constants. Each strain gives six stresses, and 6 strains fix them all. Each is taken with both signs, and half the difference of the two stresses is used, which cancels the stress at rest and the term of second order. In each run the first point has the atoms carried along by the strain, and the later ones relax them at a fixed cell. The last geometry is calculated again, from its own orbitals, since the stress settles later than the energy. The forces' change between such repeats is their noise, and can take them a little over the limit.

Strain 1 is ε₄ = 3%.

```
point 1
DAV:  14    -0.143477821809E+04   -0.10297E-06   -0.41727E-07  5010   0.293E-03
   1 F= -.14347782E+04 E0= -.14347782E+04  d E =0.000000E+00
  in kB      -0.16873    -0.14777    -0.16852     0.00101    -0.44940     0.00791
  largest force 37.4 meV/Å
point 2
DAV:  10    -0.143478265250E+04   -0.48516E-06   -0.61205E-06  7740   0.616E-03
   1 F= -.14347827E+04 E0= -.14347827E+04  d E =0.000000E+00
  in kB      -0.15940    -0.16504    -0.17415     0.00364    -0.24571     0.01958
  largest force 5.4 meV/Å
point 3
DAV:   8    -0.143478263765E+04   -0.43576E-06   -0.50365E-06  6450   0.796E-03
   1 F= -.14347826E+04 E0= -.14347826E+04  d E =0.000000E+00
  in kB      -0.15950    -0.16716    -0.17281     0.00737    -0.21970     0.02758
  largest force 8.4 meV/Å
point 4
DAV:  11    -0.143478274305E+04   -0.29466E-06   -0.35842E-06  6480   0.625E-03
   1 F= -.14347827E+04 E0= -.14347827E+04  d E =0.000000E+00
  in kB      -0.15619    -0.16713    -0.17067     0.01038    -0.21251     0.02973
  largest force 5.2 meV/Å
point 5
DAV:  14    -0.143478275396E+04   -0.82327E-08   -0.12585E-07  4380   0.189E-03
   1 F= -.14347828E+04 E0= -.14347828E+04  d E =0.000000E+00
  in kB      -0.15998    -0.17178    -0.17741     0.00929    -0.22986     0.02438
  largest force 5.7 meV/Å
point 6
DAV:  14    -0.143478286663E+04   -0.76725E-08   -0.16686E-07  4305   0.222E-03
   1 F= -.14347829E+04 E0= -.14347829E+04  d E =0.000000E+00
  in kB      -0.15922    -0.17284    -0.17769     0.01033    -0.22875     0.02371
  largest force 3.8 meV/Å
point 7
DAV:  14    -0.143478289571E+04   -0.95897E-08   -0.71452E-08  4200   0.147E-03
   1 F= -.14347829E+04 E0= -.14347829E+04  d E =0.000000E+00
  in kB      -0.15821    -0.17265    -0.17569     0.01284    -0.22452     0.02584
  largest force 2.2 meV/Å
point 8
DAV:  14    -0.143478294758E+04   -0.92259E-08   -0.96448E-08  4275   0.186E-03
   1 F= -.14347829E+04 E0= -.14347829E+04  d E =0.000000E+00
  in kB      -0.15717    -0.17478    -0.17555     0.01527    -0.22329     0.02603
  largest force 1.9 meV/Å
point 9
DAV:  14    -0.143478307555E+04    0.21606E-07   -0.22147E-07  4410   0.274E-03
   1 F= -.14347831E+04 E0= -.14347831E+04  d E =0.000000E+00
  in kB      -0.15445    -0.18493    -0.17814     0.02487    -0.21940     0.02481
  largest force 2.0 meV/Å
point 10
DAV:  14    -0.143478314497E+04    0.13792E-06   -0.58039E-06  7410   0.838E-03
   1 F= -.14347831E+04 E0= -.14347831E+04  d E =0.000000E+00
  in kB      -0.17048    -0.21925    -0.20819     0.03421    -0.21658     0.02163
  largest force 7.5 meV/Å
point 11
DAV:  16    -0.143478071859E+04    0.80097E-07   -0.25931E-06  6060   0.645E-03
   1 F= -.14347807E+04 E0= -.14347807E+04  d E =0.000000E+00
  in kB      -0.10526    -0.22314    -0.17612     0.06113    -0.20209     0.01428
  largest force 28.8 meV/Å
point 12
DAV:  14    -0.143478307546E+04    0.20376E-07   -0.47508E-07  4605   0.310E-03
   1 F= -.14347831E+04 E0= -.14347831E+04  d E =0.000000E+00
  in kB      -0.15425    -0.18447    -0.17777     0.02475    -0.21931     0.02486
  largest force 3.1 meV/Å
point 13
DAV:  14    -0.143478307117E+04   -0.91568E-08   -0.84034E-08  4410   0.149E-03
   1 F= -.14347831E+04 E0= -.14347831E+04  d E =0.000000E+00
  in kB      -0.15376    -0.18369    -0.17823     0.02536    -0.22113     0.02344
  largest force 3.9 meV/Å
point 14
DAV:  14    -0.143478312433E+04   -0.10405E-07   -0.11759E-07  4410   0.174E-03
   1 F= -.14347831E+04 E0= -.14347831E+04  d E =0.000000E+00
  in kB      -0.15321    -0.18395    -0.17807     0.02512    -0.22216     0.02285
  largest force 1.3 meV/Å
point 15
DAV:  14    -0.143478312437E+04    0.42201E-09   -0.93832E-09  4185   0.406E-04
   1 F= -.14347831E+04 E0= -.14347831E+04  d E =0.000000E+00
  in kB      -0.15336    -0.18403    -0.17822     0.02512    -0.22215     0.02285
  largest force 1.7 meV/Å
```

The last point's cell, positions and forces are:

```
  volume of cell :     2230.94
      direct lattice vectors                 reciprocal lattice vectors
     5.402819500 -0.027290400 -0.061089200     0.185194997  0.001252147  0.008855417
     0.065556900 -9.292591200 -0.057040500    -0.000549131 -0.107613466 -0.000491738
     2.124623900  0.192316900-44.459849700    -0.000253759  0.000136344 -0.022503741

 POSITION                                       TOTAL-FORCE (eV/Angst)
 -----------------------------------------------------------------------------------
      2.24220     -7.32966    -14.85795         0.000873      0.001424      0.000171
      2.20426     -1.12980    -14.81683         0.001051     -0.000190     -0.000138
      4.91092     -2.69706    -14.85921         0.000834      0.000732      0.000129
      4.93823     -5.78969    -14.87634         0.001136      0.000489     -0.000201
      4.76451     -0.31543    -39.28790        -0.000145      0.000536     -0.000289
      4.64239     -6.66441    -43.76685        -0.000078     -0.000642      0.000362
      2.25505     -1.53152    -30.37757        -0.000347     -0.000265      0.000256
      2.17498     -7.86991    -34.85408        -0.000305      0.000441     -0.000076
      5.00138     -2.79174    -21.53534        -0.000073     -0.000367     -0.000138
      5.08335     -9.12593    -26.02011        -0.000494     -0.001073     -0.000072
      4.93559     -8.88136    -17.26252        -0.000226     -0.000072     -0.000408
      4.98309     -8.89627    -12.53043        -0.000566     -0.000728     -0.000217
      2.35046     -3.94080     -3.72387        -0.000056      0.000550     -0.000242
      2.22340     -0.99751     -8.14732         0.000138     -0.000184      0.000175
      2.07606     -4.94689    -39.28494        -0.000130     -0.000515      0.000175
      7.33979     -2.03406    -43.77099        -0.000076      0.000989     -0.000132
      4.96097     -6.19047    -30.43282        -0.000483     -0.000204     -0.000211
      4.86246     -3.23641    -34.85916        -0.000379     -0.000587      0.000190
      2.31976     -7.42584    -21.53361         0.000059     -0.000010      0.000550
      2.33139     -4.46689    -25.95860        -0.000341      0.000294      0.000127
      2.20266     -4.22101    -17.20397        -0.000188     -0.000527      0.000183
      2.24757     -4.23665    -12.47047        -0.000439     -0.000640     -0.000666
      5.06697     -8.59980     -3.78162         0.000063     -0.000110      0.000215
      4.94540     -5.65903     -8.20457         0.000170      0.000660      0.000255
 -----------------------------------------------------------------------------------
    total drift:                               -0.000825      0.000353     -0.000468
```

Strain 1 reversed is ε₄ = −3%.

```
point 1
DAV:  12    -0.143477707852E+04   -0.11096E-05   -0.80069E-06  7200   0.653E-03
   1 F= -.14347771E+04 E0= -.14347771E+04  d E =0.000000E+00
  in kB       0.01948    -0.29911    -0.24614     0.04578     0.45179     0.02705
  largest force 38.1 meV/Å
point 2
DAV:  10    -0.143478175661E+04    0.28666E-06   -0.11336E-05  7560   0.975E-03
   1 F= -.14347818E+04 E0= -.14347818E+04  d E =0.000000E+00
  in kB       0.01542    -0.32376    -0.23536     0.05152     0.20194    -0.00234
  largest force 8.7 meV/Å
point 3
DAV:   8    -0.143478207499E+04   -0.76436E-06   -0.93540E-06  9825   0.151E-02
   1 F= -.14347821E+04 E0= -.14347821E+04  d E =0.000000E+00
  in kB       0.01872    -0.31630    -0.24577     0.04299     0.21242     0.00341
  largest force 15.3 meV/Å
point 4
DAV:  12    -0.143478007906E+04   -0.11021E-05   -0.18049E-06  5715   0.514E-03
   1 F= -.14347801E+04 E0= -.14347801E+04  d E =0.000000E+00
  in kB       0.07391    -0.33255    -0.20132     0.04325     0.25757     0.04059
  largest force 24.6 meV/Å
point 5
DAV:  14    -0.143478227239E+04   -0.73018E-07   -0.32022E-07  4410   0.301E-03
   1 F= -.14347823E+04 E0= -.14347823E+04  d E =0.000000E+00
  in kB       0.03483    -0.32288    -0.23675     0.04263     0.22145     0.01302
  largest force 3.6 meV/Å
point 6
DAV:  14    -0.143478227237E+04   -0.60689E-07   -0.53870E-07  4815   0.328E-03
   1 F= -.14347823E+04 E0= -.14347823E+04  d E =0.000000E+00
  in kB       0.03513    -0.32374    -0.23620     0.04263     0.22128     0.01307
  largest force 3.9 meV/Å
point 7
DAV:  14    -0.143478236069E+04    0.40745E-09   -0.79452E-08  4365   0.139E-03
   1 F= -.14347824E+04 E0= -.14347824E+04  d E =0.000000E+00
  in kB       0.03169    -0.33211    -0.24630     0.04176     0.21166     0.00798
  largest force 3.8 meV/Å
point 8
DAV:  14    -0.143478241363E+04   -0.15647E-07   -0.99865E-08  4365   0.153E-03
   1 F= -.14347824E+04 E0= -.14347824E+04  d E =0.000000E+00
  in kB       0.03110    -0.33300    -0.24813     0.04198     0.21259     0.00562
  largest force 2.4 meV/Å
point 9
DAV:  14    -0.143478250638E+04   -0.13111E-07   -0.12839E-07  4290   0.188E-03
   1 F= -.14347825E+04 E0= -.14347825E+04  d E =0.000000E+00
  in kB       0.03706    -0.33276    -0.24496     0.04215     0.21692     0.00313
  largest force 4.8 meV/Å
point 10
DAV:  14    -0.143478263648E+04   -0.19969E-07   -0.14006E-07  4320   0.227E-03
   1 F= -.14347826E+04 E0= -.14347826E+04  d E =0.000000E+00
  in kB       0.04795    -0.34258    -0.24340     0.04173     0.21700     0.00393
  largest force 2.5 meV/Å
point 11
DAV:  14    -0.143478272739E+04   -0.14868E-07   -0.12769E-07  4320   0.192E-03
   1 F= -.14347827E+04 E0= -.14347827E+04  d E =0.000000E+00
  in kB       0.05049    -0.35220    -0.25005     0.04231     0.20909     0.00795
  largest force 1.5 meV/Å
point 12
DAV:  14    -0.143478272746E+04    0.57116E-09   -0.10771E-08  4140   0.466E-04
   1 F= -.14347827E+04 E0= -.14347827E+04  d E =0.000000E+00
  in kB       0.05086    -0.35159    -0.24956     0.04230     0.20906     0.00794
  largest force 1.2 meV/Å
```

The last point's cell, positions and forces are:

```
  volume of cell :     2230.94
      direct lattice vectors                 reciprocal lattice vectors
     5.402819500 -0.025469600 -0.060297800     0.185194997  0.001518433  0.008896976
     0.065556900 -9.295062200  0.221774300    -0.000549131 -0.107676659 -0.003721090
     2.124623900  1.526499100-44.485631900    -0.000253759 -0.000538859 -0.022509778

 POSITION                                       TOTAL-FORCE (eV/Angst)
 -----------------------------------------------------------------------------------
      2.24043     -6.88762    -14.64774         0.000433     -0.000681      0.000146
      2.20306     -0.68829    -14.79054         0.000389      0.000424     -0.000208
      4.90912     -2.25296    -14.78876         0.000415     -0.000739     -0.000113
      4.93723     -5.34832    -14.70933         0.000348      0.000354     -0.000078
      4.74191      0.87735    -39.29192        -0.000432     -0.000074     -0.000210
      4.61842     -5.33074    -43.57481        -0.000068      0.000156     -0.000538
      2.25843     -0.63469    -30.35521        -0.000301     -0.000408      0.000368
      2.16346     -6.83460    -34.63621        -0.000279      0.000080      0.000176
      5.06413     -2.24365    -21.46761        -0.000325      0.001030     -0.000621
      5.08544     -8.39284    -25.76789        -0.000115     -0.000115      0.000726
      4.93115     -8.49839    -17.00311         0.000591     -0.000710      0.000326
      4.98233     -8.39747    -12.27354         0.000324      0.000467      0.000344
      2.35270     -3.78634     -3.59630        -0.000266      0.000605      0.000060
      2.21728     -0.66990     -8.11297         0.000097      0.000522      0.000091
      2.05591     -3.75774    -39.15022        -0.000329      0.000180     -0.000013
      7.31163     -0.69675    -43.71919        -0.000102      0.000512     -0.000485
      4.96685     -5.29396    -30.26972        -0.000329     -0.000388      0.000444
      4.84907     -2.20024    -34.78050        -0.000159     -0.000067      0.000171
      2.38235     -6.87700    -21.32539        -0.000365     -0.000462     -0.000933
      2.33609     -3.73041    -25.84505        -0.000214     -0.000857      0.000072
      2.19848     -3.83904    -17.08400         0.000447      0.000093      0.000659
      2.24680     -3.73655    -12.35348         0.000476     -0.000075     -0.000099
      5.07141     -8.44607     -3.51350        -0.000236      0.000555     -0.000246
      4.93917     -5.32934     -8.03050        -0.000003     -0.000402     -0.000037
 -----------------------------------------------------------------------------------
    total drift:                               -0.000150     -0.001289     -0.000332
```

Strain 2 is ε₅ = 3%.

```
point 1
DAV:  13    -0.143477893359E+04   -0.75068E-06   -0.22212E-06  5805   0.551E-03
   1 F= -.14347789E+04 E0= -.14347789E+04  d E =0.000000E+00
  in kB      -0.06733    -0.27138    -0.15417    -0.02008     0.00763    -0.38103
  largest force 37.0 meV/Å
point 2
DAV:  10    -0.143478353822E+04   -0.51601E-06   -0.56823E-06  7605   0.526E-03
   1 F= -.14347835E+04 E0= -.14347835E+04  d E =0.000000E+00
  in kB      -0.08339    -0.26910    -0.16606    -0.01790     0.02603    -0.17263
  largest force 5.5 meV/Å
point 3
DAV:   9    -0.143478348284E+04    0.50914E-06   -0.49473E-06  6420   0.138E-02
   1 F= -.14347835E+04 E0= -.14347835E+04  d E =0.000000E+00
  in kB      -0.08727    -0.27753    -0.16866    -0.01669     0.01842    -0.13736
  largest force 7.0 meV/Å
point 4
DAV:  13    -0.143478355192E+04   -0.84859E-07   -0.34589E-07  4395   0.304E-03
   1 F= -.14347836E+04 E0= -.14347836E+04  d E =0.000000E+00
  in kB      -0.08105    -0.27499    -0.15868    -0.01969     0.00964    -0.11882
  largest force 8.6 meV/Å
point 5
DAV:  17    -0.143478367098E+04    0.23748E-06   -0.99427E-06  8460   0.957E-03
   1 F= -.14347837E+04 E0= -.14347837E+04  d E =0.000000E+00
  in kB      -0.08317    -0.26934    -0.15758    -0.02369     0.00892    -0.13395
  largest force 15.3 meV/Å
point 6
DAV:  16    -0.143477676626E+04   -0.59598E-06   -0.59263E-06  6765   0.127E-02
   1 F= -.14347768E+04 E0= -.14347768E+04  d E =0.000000E+00
  in kB      -0.08500    -0.26258    -0.18106    -0.04270    -0.00002    -0.21917
  largest force 42.5 meV/Å
point 7
DAV:  16    -0.143478361972E+04   -0.51113E-06   -0.26954E-06  5940   0.857E-03
   1 F= -.14347836E+04 E0= -.14347836E+04  d E =0.000000E+00
  in kB      -0.06671    -0.25255    -0.15624    -0.02746     0.01943    -0.17092
  largest force 16.7 meV/Å
point 8
DAV:  14    -0.143478397805E+04   -0.14312E-07   -0.11513E-07  4365   0.176E-03
   1 F= -.14347840E+04 E0= -.14347840E+04  d E =0.000000E+00
  in kB      -0.07823    -0.27475    -0.17430    -0.02208     0.01984    -0.16448
  largest force 4.0 meV/Å
point 9
DAV:  14    -0.143478399931E+04   -0.27820E-07   -0.15692E-07  4320   0.217E-03
   1 F= -.14347840E+04 E0= -.14347840E+04  d E =0.000000E+00
  in kB      -0.07713    -0.27438    -0.17296    -0.02116     0.02401    -0.16180
  largest force 4.4 meV/Å
point 10
DAV:  14    -0.143478412111E+04   -0.11361E-07   -0.11293E-07  4320   0.170E-03
   1 F= -.14347841E+04 E0= -.14347841E+04  d E =0.000000E+00
  in kB      -0.07660    -0.27487    -0.17287    -0.02075     0.02339    -0.15857
  largest force 3.7 meV/Å
point 11
DAV:  14    -0.143478412114E+04    0.57480E-09   -0.87701E-09  4110   0.392E-04
   1 F= -.14347841E+04 E0= -.14347841E+04  d E =0.000000E+00
  in kB      -0.07664    -0.27487    -0.17289    -0.02076     0.02338    -0.15858
  largest force 3.8 meV/Å
```

The last point's cell, positions and forces are:

```
  volume of cell :     2230.94
      direct lattice vectors                 reciprocal lattice vectors
     5.401909100 -0.026380000  0.020348800     0.185103532  0.001384978  0.006097647
     0.066792400 -9.293826700  0.083350300    -0.000517658 -0.107620842 -0.002098175
     1.457532800  0.859408000-44.440871400     0.000083785 -0.000201212 -0.022502952

 POSITION                                       TOTAL-FORCE (eV/Angst)
 -----------------------------------------------------------------------------------
      2.05667     -7.08996    -14.72958         0.002004      0.002732     -0.000102
      2.01898     -0.88977    -14.78035        -0.000328     -0.001673     -0.001146
      4.72408     -2.45619    -14.76127         0.002650      0.002679      0.000106
      4.75312     -5.54981    -14.72858         0.000344     -0.001805     -0.001051
      4.12877      0.27378    -39.20845        -0.000288     -0.000344     -0.000027
      3.94792     -6.00616    -43.59593        -0.000162      0.000251     -0.000697
      1.78532     -1.09187    -30.31868        -0.000383      0.000867     -0.000261
      1.63396     -7.35592    -34.70327        -0.000334     -0.000680      0.000238
      4.74338     -2.50570    -21.42717         0.000247     -0.000385     -0.000573
      4.69687     -8.76324    -25.80769        -0.000098     -0.000309     -0.000450
      4.77835     -8.66864    -17.07032        -0.000475     -0.001125      0.001417
      4.76904     -8.62942    -12.33661        -0.000915     -0.000454      0.000996
      2.24810     -3.88004     -3.62416        -0.000061     -0.000334     -0.000356
      2.04657     -0.87115     -8.10237         0.000407      0.000229     -0.000016
      1.44832     -4.36097    -39.17560        -0.000336      0.000552     -0.000236
      6.63688     -1.37267    -43.62981        -0.000281      0.000429     -0.000284
      4.49788     -5.74857    -30.26481        -0.000282     -0.001534     -0.000051
      4.31712     -2.72362    -34.73594        -0.000255      0.000514     -0.000346
      2.06799     -7.14093    -21.39496         0.000193      0.000515     -0.000169
      1.95048     -4.10330    -25.85948        -0.000207     -0.000139      0.000116
      2.04447     -4.00866    -17.12281        -0.000275     -0.001250      0.001800
      2.03464     -3.96907    -12.38852        -0.001723     -0.000768      0.001466
      4.97042     -8.54196     -3.57231        -0.000105      0.000754     -0.000305
      4.77225     -5.53301     -8.04767         0.000665      0.001278     -0.000070
 -----------------------------------------------------------------------------------
    total drift:                                0.000585     -0.000811      0.001523
```

Strain 2 reversed is ε₅ = −3%.

```
point 1
DAV:  13    -0.143477779389E+04   -0.11946E-05   -0.29263E-06  5685   0.506E-03
   1 F= -.14347778E+04 E0= -.14347778E+04  d E =0.000000E+00
  in kB      -0.05369    -0.23142    -0.21934     0.14352     0.01623     0.42164
  largest force 37.7 meV/Å
point 2
DAV:  10    -0.143478248222E+04    0.47912E-07   -0.10670E-05  7725   0.895E-03
   1 F= -.14347825E+04 E0= -.14347825E+04  d E =0.000000E+00
  in kB      -0.07624    -0.21859    -0.20375     0.12479    -0.00897     0.16000
  largest force 7.7 meV/Å
point 3
DAV:   8    -0.143478264608E+04   -0.34700E-06   -0.46759E-06  8070   0.886E-03
   1 F= -.14347826E+04 E0= -.14347826E+04  d E =0.000000E+00
  in kB      -0.08619    -0.23504    -0.21989     0.13017    -0.00985     0.18473
  largest force 8.5 meV/Å
point 4
DAV:  11    -0.143478236476E+04    0.52558E-07   -0.20938E-06  5670   0.805E-03
   1 F= -.14347824E+04 E0= -.14347824E+04  d E =0.000000E+00
  in kB      -0.09088    -0.23963    -0.23350     0.14559    -0.00784     0.23074
  largest force 13.2 meV/Å
point 5
DAV:  14    -0.143478280249E+04   -0.16113E-07   -0.76977E-08  4365   0.123E-03
   1 F= -.14347828E+04 E0= -.14347828E+04  d E =0.000000E+00
  in kB      -0.08482    -0.22958    -0.21988     0.13480    -0.00746     0.19599
  largest force 3.4 meV/Å
point 6
DAV:  14    -0.143478283132E+04   -0.22606E-07   -0.17830E-07  4275   0.204E-03
   1 F= -.14347828E+04 E0= -.14347828E+04  d E =0.000000E+00
  in kB      -0.08368    -0.23256    -0.21831     0.13823    -0.00593     0.19952
  largest force 5.1 meV/Å
point 7
DAV:  14    -0.143478292246E+04   -0.70795E-08   -0.85180E-08  4290   0.164E-03
   1 F= -.14347829E+04 E0= -.14347829E+04  d E =0.000000E+00
  in kB      -0.08508    -0.22852    -0.21581     0.14067    -0.00486     0.19133
  largest force 1.2 meV/Å
point 8
DAV:  14    -0.143478296548E+04   -0.19343E-07   -0.14297E-07  4230   0.181E-03
   1 F= -.14347830E+04 E0= -.14347830E+04  d E =0.000000E+00
  in kB      -0.08623    -0.22761    -0.21669     0.14282    -0.00352     0.18524
  largest force 1.4 meV/Å
point 9
DAV:  14    -0.143478301073E+04   -0.20475E-07   -0.12172E-07  4320   0.180E-03
   1 F= -.14347830E+04 E0= -.14347830E+04  d E =0.000000E+00
  in kB      -0.08585    -0.22822    -0.21715     0.14631    -0.00296     0.18052
  largest force 1.6 meV/Å
point 10
DAV:  14    -0.143478301077E+04   -0.81855E-09   -0.98183E-09  4050   0.418E-04
   1 F= -.14347830E+04 E0= -.14347830E+04  d E =0.000000E+00
  in kB      -0.08580    -0.22814    -0.21704     0.14625    -0.00296     0.18049
  largest force 1.8 meV/Å
```

The last point's cell, positions and forces are:

```
  volume of cell :     2230.94
      direct lattice vectors                 reciprocal lattice vectors
     5.403729900 -0.026380000 -0.141735800     0.185369818  0.001384979  0.011654747
     0.064321400 -9.293826700  0.081383500    -0.000580851 -0.107620842 -0.002114652
     2.791715000  0.859408000-44.504610200    -0.000591418 -0.000201212 -0.022510567

 POSITION                                       TOTAL-FORCE (eV/Angst)
 -----------------------------------------------------------------------------------
      2.44700     -7.11319    -14.78336         0.000258      0.001054     -0.000239
      2.40958     -0.91288    -14.83497         0.000585      0.000066     -0.000064
      5.11628     -2.47983    -14.89487         0.001023      0.001465     -0.000260
      5.14345     -5.57266    -14.86474         0.001123     -0.000163     -0.000217
      5.35524      0.26927    -39.36318        -0.000068     -0.001027      0.000557
      5.30263     -6.00928    -43.73990         0.000063      0.000256     -0.000279
      2.71008     -1.08056    -30.40194        -0.000268      0.000790     -0.000539
      2.69693     -7.35061    -34.78223        -0.000256     -0.001663      0.000335
      5.32778     -2.45549    -21.57834        -0.000292      0.000066     -0.000495
      5.45867     -8.74050    -25.97366        -0.000399      0.000252      0.000227
      5.10921     -8.69325    -17.20377         0.000662     -0.000180      0.000303
      5.22082     -8.65192    -12.47556        -0.001440     -0.000479      0.000393
      2.43736     -3.87665     -3.69394         0.000235      0.000327     -0.000285
      2.38438     -0.86619     -8.16113         0.000461      0.000751      0.000030
      2.66378     -4.36650    -39.24857         0.000021      0.000865     -0.000154
      7.99977     -1.37656    -43.85459         0.000175      0.000103     -0.000223
      5.41624     -5.73617    -30.42919        -0.000432     -0.001483      0.000379
      5.38614     -2.72154    -34.89539        -0.000230      0.001265     -0.000436
      2.64525     -7.08893    -21.46753        -0.000281     -0.000590     -0.000162
      2.70432     -4.07771    -25.93996        -0.000380     -0.000728      0.000572
      2.37649     -4.03330    -17.17365         0.000559     -0.000476      0.000194
      2.48565     -3.99178    -12.44491        -0.001717     -0.000129      0.000393
      5.15417     -8.53522     -3.72139         0.000251     -0.000094     -0.000401
      5.10292     -5.52539     -8.19145         0.000346     -0.000248      0.000370
 -----------------------------------------------------------------------------------
    total drift:                               -0.004269      0.001239     -0.000088
```

Strain 3 is ε₆ = 3%.

```
point 1
DAV:  15    -0.143478152036E+04   -0.87366E-07   -0.16615E-06  5310   0.417E-03
   1 F= -.14347815E+04 E0= -.14347815E+04  d E =0.000000E+00
  in kB      -0.08495    -0.24494    -0.18217    -0.31512     0.01143    -0.07089
  largest force 23.8 meV/Å
point 2
DAV:  10    -0.143478213332E+04    0.36223E-07   -0.58139E-06  7785   0.123E-02
   1 F= -.14347821E+04 E0= -.14347821E+04  d E =0.000000E+00
  in kB      -0.08789    -0.23699    -0.16644    -0.27666     0.01155    -0.05776
  largest force 18.6 meV/Å
point 3
DAV:   9    -0.143478276634E+04   -0.40440E-07   -0.50129E-06  7335   0.852E-03
   1 F= -.14347828E+04 E0= -.14347828E+04  d E =0.000000E+00
  in kB      -0.09008    -0.23804    -0.17353    -0.27076     0.01424    -0.05609
  largest force 8.3 meV/Å
point 4
DAV:  11    -0.143478345637E+04   -0.55287E-06   -0.13062E-06  5505   0.410E-03
   1 F= -.14347835E+04 E0= -.14347835E+04  d E =0.000000E+00
  in kB      -0.07544    -0.23874    -0.17594    -0.25789     0.01366    -0.06396
  largest force 13.9 meV/Å
point 5
DAV:  14    -0.143478410953E+04    0.13028E-06   -0.41879E-07  4425   0.389E-03
   1 F= -.14347841E+04 E0= -.14347841E+04  d E =0.000000E+00
  in kB      -0.06206    -0.25561    -0.18829    -0.20745     0.01221    -0.07704
  largest force 30.6 meV/Å
point 6
DAV:  14    -0.143478469437E+04   -0.18041E-07   -0.10928E-07  4365   0.216E-03
   1 F= -.14347847E+04 E0= -.14347847E+04  d E =0.000000E+00
  in kB      -0.07348    -0.25109    -0.18993    -0.19775     0.01182    -0.07479
  largest force 9.3 meV/Å
point 7
DAV:  14    -0.143478498780E+04    0.15858E-07   -0.14169E-07  4410   0.218E-03
   1 F= -.14347850E+04 E0= -.14347850E+04  d E =0.000000E+00
  in kB      -0.07300    -0.25555    -0.19018    -0.17512     0.01013    -0.07143
  largest force 6.1 meV/Å
point 8
DAV:  14    -0.143478517862E+04   -0.12789E-06   -0.25579E-07  4410   0.292E-03
   1 F= -.14347852E+04 E0= -.14347852E+04  d E =0.000000E+00
  in kB      -0.06924    -0.25668    -0.18972    -0.16134     0.00843    -0.07058
  largest force 9.7 meV/Å
point 9
DAV:  14    -0.143478539300E+04   -0.55228E-07   -0.18093E-07  4410   0.226E-03
   1 F= -.14347854E+04 E0= -.14347854E+04  d E =0.000000E+00
  in kB      -0.06756    -0.25959    -0.19149    -0.16005     0.00711    -0.07305
  largest force 6.5 meV/Å
point 10
DAV:  14    -0.143478557777E+04   -0.22836E-07   -0.17887E-07  4365   0.248E-03
   1 F= -.14347856E+04 E0= -.14347856E+04  d E =0.000000E+00
  in kB      -0.06260    -0.26477    -0.19286    -0.16467     0.00856    -0.07386
  largest force 3.0 meV/Å
point 11
DAV:  14    -0.143478567664E+04   -0.23399E-07   -0.15660E-07  4320   0.246E-03
   1 F= -.14347857E+04 E0= -.14347857E+04  d E =0.000000E+00
  in kB      -0.05992    -0.26521    -0.19178    -0.16331     0.00714    -0.07601
  largest force 2.2 meV/Å
point 12
DAV:  14    -0.143478578796E+04   -0.33415E-07   -0.14436E-07  4365   0.229E-03
   1 F= -.14347858E+04 E0= -.14347858E+04  d E =0.000000E+00
  in kB      -0.05647    -0.26570    -0.19221    -0.16040     0.00563    -0.07746
  largest force 3.8 meV/Å
point 13
DAV:  14    -0.143478588095E+04   -0.83273E-08   -0.12402E-07  4365   0.209E-03
   1 F= -.14347859E+04 E0= -.14347859E+04  d E =0.000000E+00
  in kB      -0.05327    -0.26665    -0.19362    -0.15625     0.00501    -0.07742
  largest force 4.8 meV/Å
point 14
DAV:  14    -0.143478588104E+04   -0.17317E-08   -0.10988E-08  4170   0.442E-04
   1 F= -.14347859E+04 E0= -.14347859E+04  d E =0.000000E+00
  in kB      -0.05304    -0.26641    -0.19335    -0.15634     0.00500    -0.07746
  largest force 4.8 meV/Å
```

The last point's cell, positions and forces are:

```
  volume of cell :     2230.94
      direct lattice vectors                 reciprocal lattice vectors
     5.402423800  0.054662300 -0.060693500     0.185215896 -0.001393260  0.008874200
    -0.073850500 -9.292843300  0.082366900     0.001065422 -0.107636824 -0.002105940
     2.137515000  0.891277400-44.472740800    -0.000250797 -0.000197450 -0.022501695

 POSITION                                       TOTAL-FORCE (eV/Angst)
 -----------------------------------------------------------------------------------
      2.15613     -7.07340    -14.75305         0.002754      0.002700     -0.000286
      2.19773     -0.87319    -14.80571         0.000333     -0.002060     -0.001007
      4.89339     -2.39995    -14.82520         0.003588      0.002966     -0.001006
      4.86217     -5.49242    -14.79429         0.000359     -0.001447      0.000065
      4.76203      0.36449    -39.29110         0.000026     -0.001405      0.000438
      4.63013     -5.90325    -43.67442         0.000031     -0.000098     -0.000147
      2.12923     -1.08040    -30.35774        -0.000998      0.000498     -0.000270
      2.02569     -7.32338    -34.74163        -0.000650     -0.000210      0.000029
      4.75439     -2.45448    -21.49621        -0.000387     -0.000135     -0.000329
      4.70824     -8.72119    -25.88655         0.000081     -0.000565     -0.000250
      4.81700     -8.61133    -17.13567        -0.000708     -0.000163      0.000613
      4.86984     -8.57154    -12.40349        -0.000456     -0.000185      0.000297
      2.53589     -3.79552     -3.66453        -0.000314      0.000146     -0.000357
      2.45856     -0.79044     -8.13634         0.000003     -0.000277      0.000259
      1.99615     -4.31420    -39.21693        -0.000446      0.001167      0.000126
      7.41373     -1.22904    -43.74915        -0.000123      0.000220      0.000363
      4.74661     -5.69803    -30.34377        -0.000639     -0.001024     -0.000449
      4.79384     -2.64842    -34.81490        -0.000419     -0.000152     -0.000488
      2.00523     -7.12955    -21.42963        -0.000752     -0.000115      0.000982
      2.01026     -4.10399    -25.89575         0.000052      0.000812      0.000631
      2.15329     -3.99332    -17.14594        -0.000416     -0.000111      0.000103
      2.20384     -3.95173    -12.41388        -0.000641     -0.000451      0.000793
      5.16925     -8.41529     -3.65299        -0.000352     -0.000129     -0.000029
      5.10543     -5.41134     -8.12342         0.000071      0.000018     -0.000081
 -----------------------------------------------------------------------------------
    total drift:                                0.001607     -0.000012      0.000260
```

Strain 3 reversed is ε₆ = −3%.

```
point 1
DAV:  14    -0.143477765024E+04    0.94224E-08   -0.39965E-07  5310   0.277E-03
   1 F= -.14347777E+04 E0= -.14347777E+04  d E =0.000000E+00
  in kB      -0.03661    -0.19568    -0.22426     0.46878     0.00359     0.10931
  largest force 21.1 meV/Å
point 2
DAV:  10    -0.143477810815E+04    0.28834E-06   -0.24778E-06  6015   0.126E-02
   1 F= -.14347781E+04 E0= -.14347781E+04  d E =0.000000E+00
  in kB      -0.05344    -0.20133    -0.22147     0.44169    -0.00795     0.10301
  largest force 11.2 meV/Å
point 3
DAV:  10    -0.143477847410E+04   -0.18626E-06   -0.38060E-06  6375   0.693E-03
   1 F= -.14347785E+04 E0= -.14347785E+04  d E =0.000000E+00
  in kB      -0.05080    -0.20121    -0.22558     0.43784    -0.01094     0.10176
  largest force 14.1 meV/Å
point 4
DAV:  13    -0.143477668706E+04   -0.24633E-07   -0.74979E-06  7620   0.107E-02
   1 F= -.14347767E+04 E0= -.14347767E+04  d E =0.000000E+00
  in kB      -0.01100    -0.20881    -0.26196     0.40416    -0.02025     0.09072
  largest force 64.1 meV/Å
point 5
DAV:  14    -0.143477901163E+04   -0.27767E-06   -0.11029E-06  4785   0.481E-03
   1 F= -.14347790E+04 E0= -.14347790E+04  d E =0.000000E+00
  in kB      -0.04393    -0.20625    -0.23154     0.42930    -0.01070     0.10029
  largest force 6.9 meV/Å
point 6
DAV:  14    -0.143477944247E+04   -0.32778E-07   -0.34789E-07  4350   0.324E-03
   1 F= -.14347794E+04 E0= -.14347794E+04  d E =0.000000E+00
  in kB      -0.03396    -0.21589    -0.24018     0.41031    -0.01095     0.10198
  largest force 14.0 meV/Å
point 7
DAV:  15    -0.143477956177E+04   -0.30513E-06   -0.27438E-06  5850   0.564E-03
   1 F= -.14347796E+04 E0= -.14347796E+04  d E =0.000000E+00
  in kB      -0.03307    -0.22412    -0.23863     0.37418    -0.01256     0.10340
  largest force 23.3 meV/Å
point 8
DAV:  15    -0.143477823095E+04   -0.29815E-06   -0.45434E-06  7485   0.781E-03
   1 F= -.14347782E+04 E0= -.14347782E+04  d E =0.000000E+00
  in kB      -0.02018    -0.22380    -0.22029     0.31856    -0.01840     0.10728
  largest force 21.1 meV/Å
point 9
DAV:  15    -0.143477958435E+04   -0.42404E-07   -0.22742E-06  6225   0.452E-03
   1 F= -.14347796E+04 E0= -.14347796E+04  d E =0.000000E+00
  in kB      -0.02144    -0.22331    -0.22573     0.35799    -0.01681     0.10385
  largest force 20.9 meV/Å
point 10
DAV:  14    -0.143477978357E+04   -0.62610E-07   -0.58871E-07  4560   0.291E-03
   1 F= -.14347798E+04 E0= -.14347798E+04  d E =0.000000E+00
  in kB      -0.02805    -0.22101    -0.23106     0.36826    -0.01533     0.10466
  largest force 6.4 meV/Å
point 11
DAV:  14    -0.143477987587E+04   -0.68758E-08   -0.75354E-08  4320   0.152E-03
   1 F= -.14347799E+04 E0= -.14347799E+04  d E =0.000000E+00
  in kB      -0.02887    -0.21888    -0.23271     0.37356    -0.01459     0.10780
  largest force 3.4 meV/Å
point 12
DAV:  14    -0.143477999378E+04   -0.12751E-07   -0.11147E-07  4395   0.169E-03
   1 F= -.14347800E+04 E0= -.14347800E+04  d E =0.000000E+00
  in kB      -0.03364    -0.21587    -0.23394     0.37895    -0.01408     0.11119
  largest force 4.7 meV/Å
point 13
DAV:  14    -0.143477999382E+04   -0.78217E-09   -0.72188E-09  4185   0.342E-04
   1 F= -.14347800E+04 E0= -.14347800E+04  d E =0.000000E+00
  in kB      -0.03340    -0.21559    -0.23362     0.37886    -0.01408     0.11116
  largest force 4.2 meV/Å
```

The last point's cell, positions and forces are:

```
  volume of cell :     2230.94
      direct lattice vectors                 reciprocal lattice vectors
     5.403215200 -0.107422300 -0.060693500     0.185257455  0.004163840  0.008874200
     0.204964300 -9.294810100  0.082366900    -0.002163930 -0.107653301 -0.002105940
     2.111732800  0.827538600-44.472740800    -0.000256835 -0.000205065 -0.022501695

 POSITION                                       TOTAL-FORCE (eV/Angst)
 -----------------------------------------------------------------------------------
      2.41629     -7.10957    -14.75581         0.003414      0.001709      0.000154
      2.29920     -0.90618    -14.80884        -0.001971     -0.000073     -0.000262
      5.01492     -2.51572    -14.82784         0.004045      0.001254      0.000060
      5.10280     -5.60691    -14.79713        -0.001438     -0.000678     -0.000479
      4.70310      0.20472    -39.28863        -0.000549     -0.000129      0.000343
      4.64939     -6.06836    -43.66541        -0.000495      0.000072     -0.000143
      2.23861     -1.15968    -30.36484        -0.000070     -0.000722     -0.000041
      2.22372     -7.42165    -34.74171        -0.000119     -0.000319     -0.000449
      5.23926     -2.58659    -21.50791         0.000523      0.000668      0.000499
      5.27517     -8.86996    -25.89544         0.001032      0.000565      0.000102
      5.14166     -8.73261    -17.13881        -0.001632     -0.000234      0.000168
      5.18516     -8.68538    -12.40395        -0.000809     -0.000448      0.000325
      2.26347     -3.90246     -3.65458        -0.000512      0.000109      0.000046
      2.05240     -0.88787     -8.12354         0.000673      0.000035     -0.000576
      2.08742     -4.38798    -39.21442        -0.000556      0.000094      0.000199
      7.27428     -1.47637    -43.74243        -0.000851      0.000206     -0.000019
      5.01640     -5.86006    -30.34864         0.000657      0.000208      0.000300
      4.83907     -2.82984    -34.81642         0.000084     -0.000034     -0.000358
      2.63257     -7.17934    -21.43398        -0.000242     -0.000191     -0.000006
      2.45826     -4.16535    -25.90191         0.000458     -0.000837     -0.000715
      2.33669     -4.03099    -17.14972        -0.000721     -0.001145      0.000042
      2.37992     -3.98353    -12.41476        -0.001001     -0.000681      0.000480
      5.05153     -8.60164     -3.64169        -0.000412      0.000154      0.000382
      4.84640     -5.58946     -8.11386         0.000492      0.000418     -0.000052
 -----------------------------------------------------------------------------------
    total drift:                                0.000610      0.001634     -0.000303
```

Strain 4 is ε₁ = 2%.

```
point 1
DAV:  13    -0.143477352853E+04   -0.54136E-06   -0.26947E-06  6315   0.459E-03
   1 F= -.14347735E+04 E0= -.14347735E+04  d E =0.000000E+00
  in kB      -1.20079    -0.76193    -0.53591     0.05037    -0.04887     0.00612
  largest force 22.7 meV/Å
point 2
DAV:   9    -0.143477456628E+04   -0.73823E-06   -0.58052E-06  8175   0.780E-03
   1 F= -.14347746E+04 E0= -.14347746E+04  d E =0.000000E+00
  in kB      -1.12161    -0.69596    -0.40417     0.05442    -0.04566     0.00633
  largest force 9.2 meV/Å
point 3
DAV:   9    -0.143477482138E+04    0.20951E-06   -0.32518E-06  6135   0.524E-03
   1 F= -.14347748E+04 E0= -.14347748E+04  d E =0.000000E+00
  in kB      -1.12712    -0.70798    -0.42294     0.05005    -0.04413     0.00877
  largest force 3.8 meV/Å
point 4
DAV:  11    -0.143477515167E+04   -0.71303E-06   -0.56093E-06  7740   0.740E-03
   1 F= -.14347752E+04 E0= -.14347752E+04  d E =0.000000E+00
  in kB      -1.12165    -0.73127    -0.44853     0.04931    -0.04503     0.01112
  largest force 9.8 meV/Å
point 5
DAV:  23    -0.143477540359E+04   -0.21912E-06   -0.37078E-06  7770   0.783E-03
   1 F= -.14347754E+04 E0= -.14347754E+04  d E =0.000000E+00
  in kB      -1.28904    -1.00872    -0.70999     0.05899    -0.04794     0.01378
  largest force 73.5 meV/Å
point 6
DAV:  15    -0.143476774950E+04   -0.11913E-05   -0.68468E-06  7305   0.753E-03
   1 F= -.14347677E+04 E0= -.14347677E+04  d E =0.000000E+00
  in kB      -1.04653    -0.90587    -0.59772     0.07075    -0.04206     0.02557
  largest force 62.4 meV/Å
point 7
DAV:  15    -0.143477423550E+04    0.21308E-06   -0.16759E-06  5115   0.646E-03
   1 F= -.14347742E+04 E0= -.14347742E+04  d E =0.000000E+00
  in kB      -1.07195    -0.77195    -0.46713     0.05372    -0.05055     0.01485
  largest force 25.6 meV/Å
point 8
DAV:  16    -0.143477511304E+04    0.73187E-06   -0.33381E-06  6345   0.674E-03
   1 F= -.14347751E+04 E0= -.14347751E+04  d E =0.000000E+00
  in kB      -1.07157    -0.78215    -0.48767     0.05368    -0.04899     0.01582
  largest force 20.0 meV/Å
point 9
DAV:  14    -0.143477526889E+04   -0.50026E-07   -0.42610E-07  4290   0.227E-03
   1 F= -.14347753E+04 E0= -.14347753E+04  d E =0.000000E+00
  in kB      -1.08514    -0.79826    -0.50741     0.05292    -0.04727     0.01778
  largest force 18.6 meV/Å
point 10
DAV:  14    -0.143477537969E+04    0.13024E-08   -0.19652E-08  4095   0.658E-04
   1 F= -.14347754E+04 E0= -.14347754E+04  d E =0.000000E+00
  in kB      -1.08208    -0.79519    -0.49971     0.05304    -0.04750     0.01765
  largest force 16.0 meV/Å
point 11
DAV:  14    -0.143477560692E+04    0.54933E-09   -0.72518E-08  4155   0.114E-03
   1 F= -.14347756E+04 E0= -.14347756E+04  d E =0.000000E+00
  in kB      -1.07286    -0.78348    -0.47638     0.05314    -0.04840     0.01692
  largest force 9.8 meV/Å
point 12
DAV:  14    -0.143477582527E+04    0.11300E-07   -0.64362E-08  4290   0.133E-03
   1 F= -.14347758E+04 E0= -.14347758E+04  d E =0.000000E+00
  in kB      -1.06312    -0.77067    -0.45317     0.05470    -0.04958     0.01540
  largest force 4.2 meV/Å
point 13
DAV:  14    -0.143477603253E+04   -0.12566E-07   -0.11267E-07  4320   0.209E-03
   1 F= -.14347760E+04 E0= -.14347760E+04  d E =0.000000E+00
  in kB      -1.06110    -0.76848    -0.44262     0.05573    -0.05145     0.01347
  largest force 3.0 meV/Å
point 14
DAV:  14    -0.143477603252E+04   -0.16105E-06   -0.47404E-07  4470   0.316E-03
   1 F= -.14347760E+04 E0= -.14347760E+04  d E =0.000000E+00
  in kB      -1.06163    -0.76889    -0.44303     0.05573    -0.05152     0.01352
  largest force 2.9 meV/Å
point 15
DAV:  14    -0.143477618584E+04    0.15221E-07   -0.11527E-07  4410   0.225E-03
   1 F= -.14347762E+04 E0= -.14347762E+04  d E =0.000000E+00
  in kB      -1.06267    -0.76827    -0.44434     0.05773    -0.05175     0.01359
  largest force 3.1 meV/Å
point 16
DAV:  18    -0.143477664227E+04    0.73357E-06   -0.33662E-07  4410   0.349E-03
   1 F= -.14347766E+04 E0= -.14347766E+04  d E =0.000000E+00
  in kB      -1.01774    -0.72455    -0.41072     0.06047    -0.05319     0.01517
  largest force 144.4 meV/Å
point 17
DAV:  14    -0.143477628956E+04   -0.32776E-06   -0.15725E-06  5460   0.983E-03
   1 F= -.14347763E+04 E0= -.14347763E+04  d E =0.000000E+00
  in kB      -1.05272    -0.75983    -0.43421     0.05851    -0.05014     0.00949
  largest force 2.4 meV/Å
point 18
DAV:  17    -0.143477650652E+04   -0.26535E-07   -0.15149E-06  5130   0.513E-03
   1 F= -.14347765E+04 E0= -.14347765E+04  d E =0.000000E+00
  in kB      -1.02076    -0.72226    -0.39414     0.06448    -0.05135     0.00943
  largest force 16.6 meV/Å
point 19
DAV:  14    -0.143477653639E+04    0.55625E-08   -0.12772E-07  4350   0.241E-03
   1 F= -.14347765E+04 E0= -.14347765E+04  d E =0.000000E+00
  in kB      -1.07035    -0.77394    -0.44900     0.06227    -0.05204     0.01106
  largest force 2.2 meV/Å
point 20
DAV:  14    -0.143477652276E+04   -0.13473E-06   -0.50955E-07  4455   0.328E-03
   1 F= -.14347765E+04 E0= -.14347765E+04  d E =0.000000E+00
  in kB      -1.07232    -0.77570    -0.45109     0.06218    -0.05217     0.01099
  largest force 3.8 meV/Å
point 21
DAV:  14    -0.143477652282E+04   -0.12187E-08   -0.11181E-08  4410   0.538E-04
   1 F= -.14347765E+04 E0= -.14347765E+04  d E =0.000000E+00
  in kB      -1.07062    -0.77413    -0.44950     0.06218    -0.05212     0.01095
  largest force 3.7 meV/Å
```

The last point's cell, positions and forces are:

```
  volume of cell :     2276.07
      direct lattice vectors                 reciprocal lattice vectors
     5.510875900 -0.026380000 -0.060693500     0.181563722  0.001384978  0.008874200
     0.066868000 -9.293826700  0.082366900    -0.000538364 -0.107620842 -0.002105940
     2.167116400  0.859408000-44.472740800    -0.000248783 -0.000201212 -0.022501695

 POSITION                                       TOTAL-FORCE (eV/Angst)
 -----------------------------------------------------------------------------------
      2.32371     -7.10723    -14.74926        -0.001108      0.001631     -0.001931
      2.28172     -0.91019    -14.79913        -0.000562      0.000313     -0.002446
      5.04577     -2.47396    -14.81865        -0.000697      0.001968     -0.003018
      5.07044     -5.57058    -14.78972        -0.000084      0.000896     -0.001898
      4.81687      0.27223    -39.28781        -0.000604      0.001872     -0.000524
      4.71433     -5.97727    -43.68059        -0.000340     -0.000819      0.000591
      2.27521     -1.10404    -30.35300        -0.000668     -0.000526     -0.001156
      2.21085     -7.34892    -34.73843        -0.000300      0.000057     -0.000685
      5.11278     -2.62226    -21.49096         0.000203     -0.000068      0.000542
      5.08271      0.45605    -25.96737        -0.000234     -0.000421      0.001609
      5.06751     -8.68915    -17.11698         0.001000     -0.000594      0.001980
      5.11245     -8.64483    -12.41573         0.001469     -0.001464      0.000571
      2.38410     -3.79199     -3.67767        -0.000057      0.001485      0.000058
      2.25780     -0.72325     -8.15218         0.000652      0.000862      0.000655
      2.08127     -4.35648    -39.21584        -0.000279     -0.001277      0.000191
      7.45433     -1.34806    -43.75299        -0.000284      0.002192     -0.000484
      5.04496     -5.76291    -30.34075        -0.000449     -0.001068     -0.000947
      4.94779     -2.71451    -34.81075        -0.000690     -0.000555     -0.000472
      2.38028     -7.25407    -21.41918         0.000498     -0.001336      0.001029
      2.35074     -4.17666    -25.89510        -0.000271     -0.000740      0.001634
      2.27989     -4.02796    -17.12819         0.000836     -0.000720      0.002595
      2.32315     -3.98533    -12.42640         0.000953     -0.001739      0.000471
      5.16232     -8.44983     -3.66743         0.000142      0.000078      0.000726
      5.03628     -5.38182     -8.14052         0.000874     -0.000027      0.000908
 -----------------------------------------------------------------------------------
    total drift:                                0.000510     -0.000923     -0.000710
```

Strain 4 reversed is ε₁ = −2%.

```
point 1
DAV:  12    -0.143476577701E+04   -0.75502E-06   -0.10576E-05  6855   0.699E-03
   1 F= -.14347658E+04 E0= -.14347658E+04  d E =0.000000E+00
  in kB       1.22942     0.32442     0.10749     0.06559     0.07571     0.01713
  largest force 25.3 meV/Å
point 2
DAV:  10    -0.143476678061E+04   -0.18657E-06   -0.94404E-07  4905   0.583E-03
   1 F= -.14347668E+04 E0= -.14347668E+04  d E =0.000000E+00
  in kB       1.14558     0.27664    -0.00840     0.05872     0.07638     0.01336
  largest force 13.9 meV/Å
point 3
DAV:   9    -0.143476694215E+04    0.11785E-06   -0.39187E-06  5910   0.634E-03
   1 F= -.14347669E+04 E0= -.14347669E+04  d E =0.000000E+00
  in kB       1.14596     0.25735    -0.02268     0.06190     0.07287     0.01152
  largest force 6.7 meV/Å
point 4
DAV:   9    -0.143476698280E+04    0.98020E-06   -0.48390E-06  6390   0.671E-03
   1 F= -.14347670E+04 E0= -.14347670E+04  d E =0.000000E+00
  in kB       1.15439     0.25641    -0.01485     0.06591     0.06940     0.01224
  largest force 17.3 meV/Å
point 5
DAV:  14    -0.143476722629E+04    0.30559E-09   -0.91239E-08  4290   0.166E-03
   1 F= -.14347672E+04 E0= -.14347672E+04  d E =0.000000E+00
  in kB       1.14999     0.27968     0.00038     0.06546     0.07139     0.01115
  largest force 2.6 meV/Å
point 6
DAV:  14    -0.143476734242E+04   -0.22199E-07   -0.11353E-07  4320   0.202E-03
   1 F= -.14347673E+04 E0= -.14347673E+04  d E =0.000000E+00
  in kB       1.13601     0.28550    -0.00545     0.06601     0.07225     0.00980
  largest force 6.0 meV/Å
point 7
DAV:  14    -0.143476742148E+04   -0.12136E-07   -0.11554E-07  4320   0.188E-03
   1 F= -.14347674E+04 E0= -.14347674E+04  d E =0.000000E+00
  in kB       1.12915     0.28410    -0.01197     0.06773     0.07243     0.00716
  largest force 2.8 meV/Å
point 8
DAV:  14    -0.143476746087E+04   -0.12355E-07   -0.91792E-08  4275   0.169E-03
   1 F= -.14347675E+04 E0= -.14347675E+04  d E =0.000000E+00
  in kB       1.13192     0.28632    -0.00815     0.06993     0.07248     0.00561
  largest force 2.3 meV/Å
point 9
DAV:  14    -0.143476749904E+04   -0.15283E-07   -0.14300E-07  4320   0.191E-03
   1 F= -.14347675E+04 E0= -.14347675E+04  d E =0.000000E+00
  in kB       1.13059     0.29243    -0.00331     0.07269     0.07232     0.00520
  largest force 2.5 meV/Å
point 10
DAV:  14    -0.143476749908E+04   -0.10259E-08   -0.10126E-08  4035   0.434E-04
   1 F= -.14347675E+04 E0= -.14347675E+04  d E =0.000000E+00
  in kB       1.13108     0.29285    -0.00289     0.07265     0.07234     0.00519
  largest force 2.9 meV/Å
```

The last point's cell, positions and forces are:

```
  volume of cell :     2186.81
      direct lattice vectors                 reciprocal lattice vectors
     5.294763100 -0.026380000 -0.060693500     0.188974487  0.001384979  0.008874200
     0.064245800 -9.293826700  0.082366900    -0.000560338 -0.107620842 -0.002105940
     2.082131400  0.859408000-44.472740800    -0.000258938 -0.000201212 -0.022501695

 POSITION                                       TOTAL-FORCE (eV/Angst)
 -----------------------------------------------------------------------------------
      2.20426     -7.11463    -14.75151        -0.000181     -0.001423      0.000007
      2.16819     -0.90843    -14.80371         0.002228      0.001715     -0.000562
      4.81967     -2.48139    -14.82299        -0.000588     -0.000861     -0.000163
      4.84778     -5.56802    -14.79268         0.001924      0.001235     -0.000446
      4.64718      0.28542    -39.28799        -0.000088      0.001171     -0.000562
      4.54838     -6.00872    -43.66653         0.000203     -0.001048      0.000354
      2.18904     -1.07064    -30.37106        -0.000393      0.000371     -0.000072
      2.12213     -7.35687    -34.74791        -0.000368      0.000404      0.000032
      4.92145     -2.40784    -21.51952        -0.000179     -0.001355     -0.000325
      4.94565     -8.70973    -25.90592        -0.000157      0.000239      0.000025
      4.84196     -8.69094    -17.15003        -0.000199     -0.000252     -0.000308
      4.89427     -8.65156    -12.38451        -0.001187      0.000128      0.001259
      2.31853     -3.90711     -3.64673         0.000399     -0.000123     -0.000317
      2.18932     -0.93738     -8.11128         0.000287     -0.001117     -0.000147
      2.02165     -4.34494    -39.21718        -0.000095     -0.001331      0.000183
      7.17991     -1.37761    -43.73842         0.000189      0.000979     -0.000365
      4.85219     -5.72917    -30.35805        -0.000433     -0.000430     -0.000226
      4.74855     -2.72229    -34.82118        -0.000368     -0.000604      0.000267
      2.29855     -7.04578    -21.44796        -0.000057      0.001387     -0.000187
      2.25615     -4.04910    -25.91592        -0.000210      0.000202      0.000709
      2.16353     -4.03154    -17.16142        -0.000402      0.000265     -0.000317
      2.21392     -3.99120    -12.39432        -0.000953      0.000032      0.000929
      4.98811     -8.56667     -3.63571         0.000291     -0.000570      0.000359
      4.86122     -5.60068     -8.09973         0.000334      0.000986     -0.000129
 -----------------------------------------------------------------------------------
    total drift:                               -0.003277     -0.000030      0.000099
```

Strain 5 is ε₂ = 2%.

```
point 1
DAV:  13    -0.143476880006E+04   -0.87849E-06   -0.39987E-06  6165   0.582E-03
   1 F= -.14347688E+04 E0= -.14347688E+04  d E =0.000000E+00
  in kB      -0.57759    -1.40085    -0.62460     0.04812     0.05774     0.00613
  largest force 28.2 meV/Å
point 2
DAV:   9    -0.143477009145E+04   -0.53021E-06   -0.98298E-06  8385   0.100E-02
   1 F= -.14347701E+04 E0= -.14347701E+04  d E =0.000000E+00
  in kB      -0.51521    -1.28864    -0.46418     0.05701     0.05476     0.00250
  largest force 8.3 meV/Å
point 3
DAV:   9    -0.143477026997E+04    0.59621E-06   -0.36407E-06  6045   0.653E-03
   1 F= -.14347703E+04 E0= -.14347703E+04  d E =0.000000E+00
  in kB      -0.52613    -1.30915    -0.49261     0.05559     0.05681     0.00269
  largest force 3.1 meV/Å
point 4
DAV:   8    -0.143477033058E+04   -0.29674E-06   -0.31733E-06  5760   0.654E-03
   1 F= -.14347703E+04 E0= -.14347703E+04  d E =0.000000E+00
  in kB      -0.53045    -1.30702    -0.49395     0.05628     0.05593     0.00237
  largest force 13.4 meV/Å
point 5
DAV:  14    -0.143477040265E+04   -0.66393E-08   -0.10752E-07  4275   0.184E-03
   1 F= -.14347704E+04 E0= -.14347704E+04  d E =0.000000E+00
  in kB      -0.53480    -1.30148    -0.49606     0.05701     0.05394    -0.00050
  largest force 5.0 meV/Å
point 6
DAV:  14    -0.143477047586E+04   -0.50022E-08   -0.92928E-08  4365   0.158E-03
   1 F= -.14347705E+04 E0= -.14347705E+04  d E =0.000000E+00
  in kB      -0.54230    -1.29117    -0.49504     0.05825     0.05502     0.00004
  largest force 6.8 meV/Å
point 7
DAV:  14    -0.143477052614E+04   -0.10808E-07   -0.67458E-08  4230   0.160E-03
   1 F= -.14347705E+04 E0= -.14347705E+04  d E =0.000000E+00
  in kB      -0.54336    -1.28930    -0.49399     0.05843     0.05591     0.00023
  largest force 2.5 meV/Å
point 8
DAV:  14    -0.143477054779E+04   -0.98007E-08   -0.74768E-08  4275   0.153E-03
   1 F= -.14347705E+04 E0= -.14347705E+04  d E =0.000000E+00
  in kB      -0.54566    -1.28648    -0.49355     0.05882     0.05608     0.00036
  largest force 1.9 meV/Å
point 9
DAV:  14    -0.143477054782E+04   -0.84401E-09   -0.90453E-09  3915   0.413E-04
   1 F= -.14347705E+04 E0= -.14347705E+04  d E =0.000000E+00
  in kB      -0.54557    -1.28644    -0.49349     0.05881     0.05608     0.00035
  largest force 1.9 meV/Å
```

The last point's cell, positions and forces are:

```
  volume of cell :     2276.07
      direct lattice vectors                 reciprocal lattice vectors
     5.402819500 -0.026907600 -0.060693500     0.185194997  0.001357822  0.008874200
     0.065556900 -9.479703200  0.082366900    -0.000549131 -0.105510630 -0.002105940
     2.124623900  0.876596200-44.472740800    -0.000253759 -0.000197267 -0.022501695

 POSITION                                       TOTAL-FORCE (eV/Angst)
 -----------------------------------------------------------------------------------
      2.22875     -7.26537    -14.74882         0.001116      0.000505     -0.000295
      2.18918     -0.93370    -14.79902         0.001033      0.001054     -0.001185
      4.89791     -2.53762    -14.81925         0.000279     -0.001429     -0.001076
      4.92373     -5.68733    -14.78862         0.000261      0.000952     -0.000551
      4.75742      0.29205    -39.30033        -0.000174     -0.000075      0.000203
      4.64156     -6.13528    -43.69038         0.000053      0.000111      0.000434
      2.26104     -1.07940    -30.35310        -0.000233     -0.000105      0.000119
      2.18616     -7.49466    -34.74191        -0.000354     -0.000191     -0.000060
      5.03537     -2.45461    -21.47686         0.000008      0.000007     -0.000164
      5.08095     -8.88003    -25.87573        -0.000199      0.000277      0.000240
      4.92095     -8.87173    -17.10867        -0.000136     -0.000042      0.000335
      4.96985     -8.83278    -12.41912        -0.000218      0.001192      0.000408
      2.36019     -3.98342     -3.68040         0.000218     -0.000242      0.000251
      2.22150     -0.95278     -8.15407        -0.000071     -0.000152      0.000097
      2.07304     -4.43458    -39.22858        -0.000236      0.000045      0.000229
      7.33238     -1.40871    -43.76345         0.000123     -0.000020      0.000300
      4.97323     -5.83224    -30.33912        -0.000394     -0.000045     -0.000041
      4.87017     -2.76898    -34.81579        -0.000387     -0.000094     -0.000027
      2.35707     -7.18099    -21.40377        -0.000075     -0.000129     -0.000214
      2.33233     -4.12608    -25.88554        -0.000185      0.000265      0.000280
      2.18811     -4.11838    -17.11884        -0.000240      0.000155      0.000178
      2.23519     -4.07777    -12.42989        -0.000107     -0.001203      0.000345
      5.08044     -8.73602     -3.66868         0.000110     -0.000494      0.000153
      4.94635     -5.70615     -8.14233        -0.000190     -0.000340      0.000040
 -----------------------------------------------------------------------------------
    total drift:                               -0.003160     -0.001137     -0.001439
```

Strain 5 reversed is ε₂ = −2%.

```
point 1
DAV:  13    -0.143477013324E+04   -0.82252E-06   -0.23590E-06  5595   0.498E-03
   1 F= -.14347701E+04 E0= -.14347701E+04  d E =0.000000E+00
  in kB       0.50006     1.07345     0.23093     0.08669    -0.03321     0.02563
  largest force 31.3 meV/Å
point 2
DAV:   9    -0.143477176847E+04    0.35655E-06   -0.95877E-06  7860   0.108E-02
   1 F= -.14347718E+04 E0= -.14347718E+04  d E =0.000000E+00
  in kB       0.45743     0.91869     0.08237     0.09494    -0.03563     0.02994
  largest force 15.3 meV/Å
point 3
DAV:   8    -0.143477196803E+04   -0.59525E-06   -0.78505E-06  8625   0.135E-02
   1 F= -.14347720E+04 E0= -.14347720E+04  d E =0.000000E+00
  in kB       0.45245     0.92293     0.07313     0.09862    -0.03735     0.02843
  largest force 6.8 meV/Å
point 4
DAV:   8    -0.143477232218E+04   -0.44650E-06   -0.37978E-06  7200   0.833E-03
   1 F= -.14347723E+04 E0= -.14347723E+04  d E =0.000000E+00
  in kB       0.46313     0.92778     0.07940     0.09892    -0.04316     0.02423
  largest force 17.7 meV/Å
point 5
DAV:  15    -0.143477044447E+04   -0.21479E-07   -0.40375E-07  4410   0.354E-03
   1 F= -.14347704E+04 E0= -.14347704E+04  d E =0.000000E+00
  in kB       0.53872     0.93736     0.12475     0.09750    -0.06758     0.01085
  largest force 45.2 meV/Å
point 6
DAV:  14    -0.143477270944E+04   -0.47349E-06   -0.14391E-06  5385   0.443E-03
   1 F= -.14347727E+04 E0= -.14347727E+04  d E =0.000000E+00
  in kB       0.48788     0.91641     0.09499     0.09508    -0.04382     0.02441
  largest force 7.4 meV/Å
point 7
DAV:  14    -0.143477291543E+04   -0.19209E-08   -0.70344E-08  4350   0.135E-03
   1 F= -.14347729E+04 E0= -.14347729E+04  d E =0.000000E+00
  in kB       0.49203     0.90298     0.07949     0.09909    -0.04326     0.02793
  largest force 10.0 meV/Å
point 8
DAV:  14    -0.143477308542E+04   -0.17586E-07   -0.74419E-08  4365   0.124E-03
   1 F= -.14347731E+04 E0= -.14347731E+04  d E =0.000000E+00
  in kB       0.49630     0.89074     0.07492     0.10097    -0.04237     0.03029
  largest force 4.6 meV/Å
point 9
DAV:  14    -0.143477332817E+04   -0.20435E-07   -0.17696E-07  4410   0.200E-03
   1 F= -.14347733E+04 E0= -.14347733E+04  d E =0.000000E+00
  in kB       0.51408     0.86285     0.07122     0.10415    -0.04123     0.03422
  largest force 10.4 meV/Å
point 10
DAV:  14    -0.143477344311E+04   -0.11132E-07   -0.73643E-08  4335   0.161E-03
   1 F= -.14347734E+04 E0= -.14347734E+04  d E =0.000000E+00
  in kB       0.51233     0.86539     0.06846     0.10474    -0.04192     0.03340
  largest force 4.2 meV/Å
point 11
DAV:  14    -0.143477361455E+04   -0.15072E-07   -0.13756E-07  4410   0.187E-03
   1 F= -.14347736E+04 E0= -.14347736E+04  d E =0.000000E+00
  in kB       0.51340     0.86840     0.06538     0.10618    -0.04221     0.03401
  largest force 3.5 meV/Å
point 12
DAV:  14    -0.143477373191E+04   -0.55661E-09   -0.13112E-07  4350   0.181E-03
   1 F= -.14347737E+04 E0= -.14347737E+04  d E =0.000000E+00
  in kB       0.51846     0.86791     0.06926     0.10608    -0.04271     0.03261
  largest force 1.8 meV/Å
point 13
DAV:  14    -0.143477384693E+04   -0.85165E-08   -0.15302E-07  4410   0.187E-03
   1 F= -.14347738E+04 E0= -.14347738E+04  d E =0.000000E+00
  in kB       0.52225     0.86919     0.07354     0.10479    -0.04302     0.02978
  largest force 2.9 meV/Å
point 14
DAV:  14    -0.143477393818E+04   -0.69122E-08   -0.20868E-07  4365   0.276E-03
   1 F= -.14347739E+04 E0= -.14347739E+04  d E =0.000000E+00
  in kB       0.52615     0.87030     0.07583     0.10442    -0.04255     0.02823
  largest force 2.6 meV/Å
point 15
DAV:  14    -0.143477393828E+04   -0.87311E-09   -0.14637E-08  4185   0.490E-04
   1 F= -.14347739E+04 E0= -.14347739E+04  d E =0.000000E+00
  in kB       0.52706     0.87129     0.07671     0.10434    -0.04258     0.02822
  largest force 2.5 meV/Å
```

The last point's cell, positions and forces are:

```
  volume of cell :     2186.81
      direct lattice vectors                 reciprocal lattice vectors
     5.402819500 -0.025852400 -0.060693500     0.185194997  0.001413243  0.008874200
     0.065556900 -9.107950200  0.082366900    -0.000549131 -0.109817186 -0.002105940
     2.124623900  0.842219800-44.472740800    -0.000253759 -0.000205318 -0.022501695

 POSITION                                       TOTAL-FORCE (eV/Angst)
 -----------------------------------------------------------------------------------
      2.26092     -6.96251    -14.75173         0.002036      0.000033     -0.000162
      2.22540     -0.89986    -14.80264        -0.001098      0.000173     -0.000544
      4.92983     -2.42154    -14.82119         0.002185     -0.000039     -0.001050
      4.95913     -5.46669    -14.79350        -0.000479      0.000046      0.000091
      4.73942      0.27625    -39.28762        -0.000273      0.000891     -0.000420
      4.63148     -5.82672    -43.66689        -0.000133     -0.001950      0.000302
      2.22459     -1.11228    -30.37034        -0.000368      0.000702     -0.000318
      2.15508     -7.20364    -34.74841        -0.000433     -0.000456     -0.000038
      5.01615     -2.58945    -21.51999        -0.000172     -0.002396      0.000441
      4.97396      0.42489    -25.98290        -0.000206      0.001711     -0.000407
      4.95388     -8.52088    -17.15391         0.000105      0.000235     -0.001015
      5.00224     -8.47484    -12.37966         0.000215     -0.000017      0.001423
      2.36706     -3.68500     -3.65169         0.000144     -0.000393     -0.000723
      2.23883     -0.68575     -8.11579         0.000054     -0.000211      0.000363
      2.05565     -4.26239    -39.21607        -0.000410     -0.000760      0.000545
      7.32446     -1.29196    -43.74108        -0.000273      0.002471      0.000170
      4.93397     -5.67596    -30.35603        -0.000252     -0.001325      0.000360
      4.84133     -2.66430    -34.82207        -0.000348      0.000306     -0.000267
      2.33530     -7.13685    -21.44514         0.000051      0.002244     -0.000175
      2.29047     -4.11098    -25.91088        -0.000292     -0.001881      0.000755
      2.22059     -3.95276    -17.16533         0.000357     -0.000153     -0.001348
      2.26698     -3.90883    -12.38985        -0.000014     -0.000131      0.001453
      5.08848     -8.25327     -3.64017        -0.000253      0.000520      0.000015
      4.96213     -5.25382     -8.10176        -0.000143      0.000379      0.000548
 -----------------------------------------------------------------------------------
    total drift:                                0.000855     -0.000465     -0.000580
```

Strain 6 is ε₃ = 2%.

```
point 1
DAV:  13    -0.143477088037E+04    0.46181E-07   -0.16213E-06  5835   0.401E-03
   1 F= -.14347709E+04 E0= -.14347709E+04  d E =0.000000E+00
  in kB      -0.37612    -0.64803    -1.25942     0.10557     0.03149     0.03215
  largest force 47.6 meV/Å
point 2
DAV:   9    -0.143477397719E+04    0.70052E-06   -0.70649E-06  7485   0.141E-02
   1 F= -.14347740E+04 E0= -.14347740E+04  d E =0.000000E+00
  in kB      -0.25895    -0.50058    -0.99785     0.09882     0.01812     0.00600
  largest force 9.0 meV/Å
point 3
DAV:  11    -0.143477413613E+04    0.10269E-05   -0.54099E-06  7155   0.844E-03
   1 F= -.14347741E+04 E0= -.14347741E+04  d E =0.000000E+00
  in kB      -0.27971    -0.51635    -1.03854     0.09861     0.02987     0.02756
  largest force 4.2 meV/Å
point 4
DAV:  16    -0.143477390703E+04    0.13448E-06   -0.33569E-06  6420   0.583E-03
   1 F= -.14347739E+04 E0= -.14347739E+04  d E =0.000000E+00
  in kB      -0.29175    -0.52866    -1.06693     0.10095     0.04096     0.04894
  largest force 15.1 meV/Å
point 5
DAV:  14    -0.143477419083E+04   -0.22992E-07   -0.23408E-07  4365   0.287E-03
   1 F= -.14347742E+04 E0= -.14347742E+04  d E =0.000000E+00
  in kB      -0.28061    -0.52007    -1.04220     0.09941     0.02949     0.02762
  largest force 4.5 meV/Å
point 6
DAV:  14    -0.143477422100E+04   -0.89858E-08   -0.99512E-08  4230   0.172E-03
   1 F= -.14347742E+04 E0= -.14347742E+04  d E =0.000000E+00
  in kB      -0.27877    -0.51973    -1.03957     0.09970     0.02807     0.02570
  largest force 2.7 meV/Å
point 7
DAV:  14    -0.143477425664E+04   -0.12697E-07   -0.11715E-07  4185   0.178E-03
   1 F= -.14347743E+04 E0= -.14347743E+04  d E =0.000000E+00
  in kB      -0.27491    -0.51585    -1.03083     0.09947     0.02619     0.02225
  largest force 2.0 meV/Å
point 8
DAV:  14    -0.143477425668E+04   -0.16516E-08   -0.99487E-09  3960   0.407E-04
   1 F= -.14347743E+04 E0= -.14347743E+04  d E =0.000000E+00
  in kB      -0.27460    -0.51553    -1.03047     0.09947     0.02621     0.02225
  largest force 1.9 meV/Å
```

The last point's cell, positions and forces are:

```
  volume of cell :     2276.07
      direct lattice vectors                 reciprocal lattice vectors
     5.402819500 -0.026380000 -0.061907400     0.185194997  0.001384978  0.008700196
     0.065556900 -9.293826700  0.084014200    -0.000549131 -0.107620842 -0.002064647
     2.124623900  0.859408000-45.362195600    -0.000253759 -0.000201212 -0.022060486

 POSITION                                       TOTAL-FORCE (eV/Angst)
 -----------------------------------------------------------------------------------
      2.22885     -7.11338    -15.04694         0.000661      0.000108     -0.001211
      2.19164     -0.91456    -15.10118         0.000710      0.000366     -0.000694
      4.89731     -2.47978    -15.12011         0.001068     -0.000268     -0.000976
      4.92552     -5.57443    -15.08961         0.001135      0.000514     -0.000865
      4.75595      0.27567    -40.07727        -0.000316      0.000812      0.000057
      4.63641     -6.01864    -44.55170        -0.000019      0.000865     -0.000031
      2.26397     -1.05930    -30.96322        -0.000206     -0.000073     -0.000024
      2.19047     -7.34290    -35.43679        -0.000223      0.000157     -0.000313
      5.04975     -2.46728    -21.91946        -0.000199     -0.000497     -0.000365
      5.08987     -8.72530    -26.39923        -0.000063     -0.000231     -0.000016
      4.92127     -8.69441    -17.44311        -0.000101      0.000279      0.000929
      4.97257     -8.65388    -12.68570        -0.000634     -0.000006      0.001827
      2.34514     -3.89207     -3.74292         0.000058     -0.000434     -0.000171
      2.20926     -0.87512     -8.30902         0.000046     -0.000544      0.000207
      2.07188     -4.35596    -40.00360        -0.000354     -0.000501      0.000203
      7.32617     -1.38304    -44.62717        -0.000007     -0.000284      0.000066
      4.97794     -5.71831    -30.95051        -0.000322     -0.000705      0.000055
      4.87427     -2.70792    -35.51171        -0.000195     -0.000764     -0.000241
      2.36909     -7.10136    -21.84274        -0.000263     -0.000351     -0.000710
      2.34343     -4.06495    -26.41014        -0.000109     -0.000475      0.000142
      2.18804     -4.03459    -17.45444        -0.000164      0.000527      0.001140
      2.23701     -3.99346    -12.69555        -0.000593     -0.000301      0.001267
      5.06632     -8.55435     -3.73124         0.000004      0.000939     -0.000227
      4.93073     -5.53752     -8.29396         0.000086      0.000866     -0.000048
 -----------------------------------------------------------------------------------
    total drift:                               -0.002102      0.001540      0.000566
```

Strain 6 reversed is ε₃ = −2%.

```
point 1
DAV:  12    -0.143477296761E+04   -0.30931E-06   -0.91352E-06  6810   0.705E-03
   1 F= -.14347730E+04 E0= -.14347730E+04  d E =0.000000E+00
  in kB       0.27909     0.20662     0.86574     0.02792    -0.00982    -0.00165
  largest force 53.1 meV/Å
point 2
DAV:   8    -0.143477607977E+04   -0.32097E-06   -0.20382E-06  6555   0.466E-03
   1 F= -.14347761E+04 E0= -.14347761E+04  d E =0.000000E+00
  in kB       0.13306     0.04243     0.60110     0.01972    -0.01682    -0.00927
  largest force 4.2 meV/Å
point 3
DAV:   8    -0.143477596222E+04   -0.54188E-06   -0.51756E-06  6615   0.755E-03
   1 F= -.14347760E+04 E0= -.14347760E+04  d E =0.000000E+00
  in kB       0.12905     0.02814     0.57767     0.01823    -0.00593     0.01034
  largest force 11.7 meV/Å
point 4
DAV:   8    -0.143477617075E+04   -0.15575E-06   -0.37375E-06  5955   0.623E-03
   1 F= -.14347762E+04 E0= -.14347762E+04  d E =0.000000E+00
  in kB       0.14346     0.04582     0.60044     0.02027    -0.01244    -0.00099
  largest force 9.2 meV/Å
point 5
DAV:  14    -0.143477619563E+04    0.37035E-07   -0.12512E-07  4365   0.225E-03
   1 F= -.14347762E+04 E0= -.14347762E+04  d E =0.000000E+00
  in kB       0.15738     0.05274     0.62481     0.02042    -0.00326     0.01443
  largest force 9.4 meV/Å
point 6
DAV:  14    -0.143477631227E+04   -0.13752E-08   -0.67785E-08  4290   0.152E-03
   1 F= -.14347763E+04 E0= -.14347763E+04  d E =0.000000E+00
  in kB       0.15195     0.05416     0.61796     0.02046    -0.00572     0.00944
  largest force 3.3 meV/Å
point 7
DAV:  14    -0.143477638244E+04   -0.97934E-08   -0.78146E-08  4275   0.143E-03
   1 F= -.14347764E+04 E0= -.14347764E+04  d E =0.000000E+00
  in kB       0.15730     0.05460     0.62262     0.02134    -0.00939     0.00497
  largest force 2.6 meV/Å
point 8
DAV:  14    -0.143477650378E+04    0.25037E-07   -0.11487E-07  4410   0.188E-03
   1 F= -.14347765E+04 E0= -.14347765E+04  d E =0.000000E+00
  in kB       0.17562     0.05614     0.63966     0.02546    -0.01653    -0.00269
  largest force 4.3 meV/Å
point 9
DAV:  14    -0.143477660424E+04   -0.14690E-07   -0.86043E-08  4365   0.147E-03
   1 F= -.14347766E+04 E0= -.14347766E+04  d E =0.000000E+00
  in kB       0.18103     0.05269     0.64229     0.02920    -0.01496     0.00073
  largest force 3.7 meV/Å
point 10
DAV:  14    -0.143477668452E+04   -0.18437E-07   -0.13553E-07  4410   0.198E-03
   1 F= -.14347767E+04 E0= -.14347767E+04  d E =0.000000E+00
  in kB       0.18583     0.04350     0.63781     0.03469    -0.01339     0.00368
  largest force 3.4 meV/Å
point 11
DAV:  14    -0.143477674935E+04   -0.87675E-08   -0.11119E-07  4275   0.201E-03
   1 F= -.14347767E+04 E0= -.14347767E+04  d E =0.000000E+00
  in kB       0.18629     0.03593     0.62981     0.03731    -0.01331     0.00364
  largest force 1.5 meV/Å
point 12
DAV:  14    -0.143477674939E+04   -0.32378E-09   -0.10613E-08  4140   0.457E-04
   1 F= -.14347767E+04 E0= -.14347767E+04  d E =0.000000E+00
  in kB       0.18635     0.03603     0.62988     0.03729    -0.01332     0.00365
  largest force 1.5 meV/Å
```

The last point's cell, positions and forces are:

```
  volume of cell :     2186.81
      direct lattice vectors                 reciprocal lattice vectors
     5.402819500 -0.026380000 -0.059479600     0.185194997  0.001384979  0.009055306
     0.065556900 -9.293826700  0.080719600    -0.000549131 -0.107620842 -0.002148918
     2.124623900  0.859408000-43.583286000    -0.000253759 -0.000201212 -0.022960914

 POSITION                                       TOTAL-FORCE (eV/Angst)
 -----------------------------------------------------------------------------------
      2.23263     -7.11489    -14.45420         0.000642     -0.000133     -0.000103
      2.19465     -0.91528    -14.50241         0.000648      0.000099     -0.000146
      4.90095     -2.48139    -14.52250         0.001213     -0.000237     -0.000232
      4.92897     -5.57522    -14.49339         0.000795      0.000385      0.000135
      4.75096      0.27846    -38.50643        -0.000290     -0.000146      0.000760
      4.64713     -5.98431    -42.79469        -0.000313      0.000504     -0.000734
      2.24316     -1.09058    -29.76580        -0.000251     -0.000164      0.000472
      2.16251     -7.34920    -34.05642        -0.000206     -0.000870     -0.000389
      5.03402     -2.51660    -21.08528        -0.000582     -0.000580      0.000506
      5.08528     -8.77153    -25.38322        -0.000825      0.000473     -0.000475
      4.92566     -8.69655    -16.82054         0.000870      0.000508     -0.000623
      4.97327     -8.65399    -12.11615         0.000453      0.000057      0.000285
      2.37219     -3.84154     -3.58188        -0.000076      0.000140      0.000191
      2.23833     -0.82418     -7.95575        -0.000294     -0.000157     -0.000033
      2.06217     -4.35526    -38.43315        -0.000185      0.000184     -0.000026
      7.34510     -1.35012    -42.86844        -0.000180     -0.000313     -0.000690
      4.94794     -5.74958    -29.75286        -0.000329     -0.000408      0.001437
      4.84991     -2.71760    -34.12882        -0.000243      0.000601     -0.000232
      2.35599     -7.15196    -21.01358        -0.000718      0.000133      0.000419
      2.33174     -4.10845    -25.39164        -0.000708     -0.001225     -0.000414
      2.19336     -4.03542    -16.83172         0.000322      0.000260     -0.000307
      2.23788     -3.99508    -12.12599         0.000329      0.000399      0.000075
      5.08839     -8.50135     -3.56975         0.000122      0.000299      0.000100
      4.96067     -5.48524     -7.94262        -0.000194      0.000194      0.000026
 -----------------------------------------------------------------------------------
    total drift:                               -0.001388      0.000648      0.001143
```

### From the stresses to their changes

With a finite basis, VASP's normal stresses carry an offset, which its energies don't, and which falls as one over the volume. It can be read from any strain that changes the volume, provided that both its cells settled and stayed in the same state. Between the two signs, Simpson's rule gives the work per volume as (σ₊ + 4σ₀ + σ₋)·ε/3, and the excess of that over the rise in energy per volume, divided by the change in relative volume, is the offset.

| strain | work (MPa) | rise in energy (MPa) | change in relative volume | offset (GPa) |
| --- | --- | --- | --- | --- |
| 4 | 0.15 | -0.65 | 0.040 | 0.020 |
| 5 | 0.93 | 0.24 | 0.040 | 0.017 |
| 6 | 0.89 | 0.18 | 0.040 | 0.018 |

Their median, 0.018 GPa, times the unstrained volume over the cell's own, is taken off every normal stress from here on. The values span 0.003 GPa. That leaves the unstrained cell with a stress of -0.011 0.007 0.006 -0.001 -0.001 -0.005 GPa.

Strain 1. Less the offset, the relaxed stress is -0.002 0.001 0.000 0.022 -0.002 -0.003 GPa, and the opposite strain's -0.023 0.017 0.007 -0.021 -0.001 -0.004. Half their difference is 0.010 -0.008 -0.004 0.022 -0.001 0.001 GPa. From the first points, with the atoms clamped, it is 0.009 -0.008 -0.004 0.045 0.001 0.002 GPa. The atoms relaxed away from where the strain put them. Taking half the difference between the two signs, the root mean square and the largest shift of each element are, in mÅ: Hg 1.8 and 2.2; Fr 38.9 and 66.2.

Strain 2. Less the offset, the relaxed stress is -0.010 0.010 0.000 -0.002 0.016 0.002 GPa, and the opposite strain's -0.009 0.005 0.004 0.000 -0.018 -0.015. Half their difference is 0.000 0.002 -0.002 -0.001 0.017 0.008 GPa. From the first points, with the atoms clamped, it is 0.001 0.002 -0.003 0.000 0.040 0.008 GPa. The atoms relaxed away from where the strain put them. Taking half the difference between the two signs, the root mean square and the largest shift of each element are, in mÅ: Hg 29.5 and 29.6; Fr 41.4 and 92.6.

Strain 3. Less the offset, the relaxed stress is -0.012 0.009 0.002 -0.001 0.008 0.016 GPa, and the opposite strain's -0.014 0.004 0.006 0.001 -0.011 -0.038. Half their difference is 0.001 0.003 -0.002 -0.001 0.009 0.027 GPa. From the first points, with the atoms clamped, it is 0.002 0.002 -0.002 0.000 0.009 0.039 GPa. The atoms relaxed away from where the strain put them. Taking half the difference between the two signs, the root mean square and the largest shift of each element are, in mÅ: Hg 34.7 and 40.4; Fr 127.9 and 216.9.

Strain 4. Less the offset, the relaxed stress is 0.090 0.060 0.028 0.005 -0.001 -0.006 GPa, and the opposite strain's -0.131 -0.047 -0.018 -0.007 -0.001 -0.007. Half their difference is 0.110 0.054 0.023 0.006 0.000 0.001 GPa. From the first points, with the atoms clamped, it is 0.122 0.055 0.033 0.006 0.001 0.001 GPa. The atoms relaxed away from where the strain put them. Taking half the difference between the two signs, the root mean square and the largest shift of each element are, in mÅ: Hg 14.6 and 15.9; Fr 57.8 and 111.9.

Strain 5. Less the offset, the relaxed stress is 0.037 0.111 0.032 -0.006 0.000 -0.006 GPa, and the opposite strain's -0.071 -0.105 -0.026 0.004 -0.003 -0.010. Half their difference is 0.054 0.108 0.029 -0.005 0.001 0.002 GPa. From the first points, with the atoms clamped, it is 0.054 0.124 0.043 -0.005 0.001 0.002 GPa. The atoms relaxed away from where the strain put them. Taking half the difference between the two signs, the root mean square and the largest shift of each element are, in mÅ: Hg 18.2 and 18.5; Fr 66.8 and 122.2.

Strain 6. Less the offset, the relaxed stress is 0.010 0.034 0.086 -0.003 -0.002 -0.010 GPa, and the opposite strain's -0.037 -0.022 -0.081 0.001 0.000 -0.004. Half their difference is 0.023 0.028 0.083 -0.002 -0.001 -0.003 GPa. From the first points, with the atoms clamped, it is 0.033 0.043 0.107 -0.002 -0.002 -0.004 GPa. The atoms relaxed away from where the strain put them. Taking half the difference between the two signs, the root mean square and the largest shift of each element are, in mÅ: Hg 3.1 and 3.7; Fr 26.2 and 36.8.

### Checks

The energies give a second estimate of each strain's stiffness, ε·Cε/|ε|², which owes nothing to the stresses. It can be much noisier, since the number of plane waves changes in steps with the cell, and so is only a check against gross errors. The sag is the work done on a cell, by the trapezoid rule, less its rise in energy, as a mean over the two signs. It is near zero if the response is linear, and large if the atoms or electrons fell into another state.

| strain | stiffness from the stresses (GPa) | from the energies (GPa) | mean sag (meV/atom) | largest shift of an atom (mÅ) | largest stress that the fit misses (GPa) |
| --- | --- | --- | --- | --- | --- |
| 1 | 0.7 | 0.6 | 0.024 | 102.0 | 0.001 |
| 2 | 0.6 | 0.5 | 0.011 | 126.2 | 0.001 |
| 3 | 0.9 | 0.6 | 0.070 | 286.9 | 0.001 |
| 4 | 5.5 | 5.3 | 0.023 | 160.2 | 0.000 |
| 5 | 5.4 | 5.2 | 0.020 | 181.3 | 0.000 |
| 6 | 4.2 | 4.1 | 0.011 | 66.6 | 0.001 |

To test the strain's size, strain 3 was repeated at half of it.

For ε₆ = 1.5%, the points were:

```
point 1
DAV:  13    -0.143478594964E+04   -0.37852E-06   -0.20967E-06  6285   0.410E-03
   1 F= -.14347859E+04 E0= -.14347859E+04  d E =0.000000E+00
  in kB      -0.07934    -0.24266    -0.21649    -0.13391     0.00783    -0.04229
  largest force 13.1 meV/Å
point 2
DAV:   9    -0.143478613948E+04    0.30957E-06   -0.98419E-06  7245   0.869E-03
   1 F= -.14347861E+04 E0= -.14347861E+04  d E =0.000000E+00
  in kB      -0.07646    -0.24195    -0.21407    -0.11090     0.00764    -0.03764
  largest force 7.2 meV/Å
point 3
DAV:   8    -0.143478619851E+04   -0.29300E-06   -0.26056E-06  5535   0.625E-03
   1 F= -.14347862E+04 E0= -.14347862E+04  d E =0.000000E+00
  in kB      -0.07802    -0.24301    -0.21617    -0.11043     0.00930    -0.03734
  largest force 12.1 meV/Å
point 4
DAV:   9    -0.143478623444E+04    0.79827E-06   -0.41784E-06  6465   0.643E-03
   1 F= -.14347862E+04 E0= -.14347862E+04  d E =0.000000E+00
  in kB      -0.07561    -0.24234    -0.21588    -0.11504     0.00865    -0.04166
  largest force 7.5 meV/Å
point 5
DAV:  14    -0.143478629805E+04   -0.15934E-08   -0.98994E-08  4320   0.192E-03
   1 F= -.14347863E+04 E0= -.14347863E+04  d E =0.000000E+00
  in kB      -0.07421    -0.24332    -0.21693    -0.11749     0.00949    -0.03869
  largest force 12.8 meV/Å
point 6
DAV:  14    -0.143478654296E+04   -0.11147E-07   -0.86890E-08  4275   0.183E-03
   1 F= -.14347865E+04 E0= -.14347865E+04  d E =0.000000E+00
  in kB      -0.07438    -0.24571    -0.21745    -0.10311     0.00851    -0.03660
  largest force 4.2 meV/Å
point 7
DAV:  14    -0.143478679130E+04   -0.19871E-07   -0.13541E-07  4320   0.202E-03
   1 F= -.14347868E+04 E0= -.14347868E+04  d E =0.000000E+00
  in kB      -0.07396    -0.24802    -0.21945    -0.09062     0.00804    -0.03709
  largest force 4.0 meV/Å
point 8
DAV:  14    -0.143478707902E+04   -0.81309E-07   -0.24932E-07  4395   0.291E-03
   1 F= -.14347871E+04 E0= -.14347871E+04  d E =0.000000E+00
  in kB      -0.07151    -0.25431    -0.22368    -0.07005     0.00769    -0.04144
  largest force 4.4 meV/Å
point 9
DAV:  14    -0.143478727916E+04   -0.45173E-07   -0.16120E-07  4335   0.230E-03
   1 F= -.14347873E+04 E0= -.14347873E+04  d E =0.000000E+00
  in kB      -0.06837    -0.25771    -0.22520    -0.05864     0.00756    -0.04366
  largest force 2.0 meV/Å
point 10
DAV:  14    -0.143478734486E+04   -0.23003E-07   -0.16932E-07  4365   0.218E-03
   1 F= -.14347873E+04 E0= -.14347873E+04  d E =0.000000E+00
  in kB      -0.06530    -0.25710    -0.22399    -0.05410     0.00667    -0.04256
  largest force 3.0 meV/Å
point 11
DAV:  14    -0.143478742356E+04   -0.11118E-07   -0.86463E-08  4275   0.165E-03
   1 F= -.14347874E+04 E0= -.14347874E+04  d E =0.000000E+00
  in kB      -0.06409    -0.25756    -0.22396    -0.05406     0.00621    -0.04141
  largest force 2.4 meV/Å
point 12
DAV:  14    -0.143478753657E+04   -0.32545E-07   -0.13877E-07  4365   0.207E-03
   1 F= -.14347875E+04 E0= -.14347875E+04  d E =0.000000E+00
  in kB      -0.05718    -0.26012    -0.22354    -0.04938     0.00614    -0.04212
  largest force 4.1 meV/Å
point 13
DAV:  14    -0.143478753663E+04   -0.28158E-08   -0.10649E-08  4065   0.463E-04
   1 F= -.14347875E+04 E0= -.14347875E+04  d E =0.000000E+00
  in kB      -0.05772    -0.26050    -0.22396    -0.04945     0.00613    -0.04215
  largest force 4.2 meV/Å
```

For ε₆ = −1.5%, the points were:

```
point 1
DAV:  12    -0.143478501676E+04   -0.50481E-06   -0.71459E-06  6465   0.581E-03
   1 F= -.14347850E+04 E0= -.14347850E+04  d E =0.000000E+00
  in kB      -0.07329    -0.22738    -0.23982     0.22975     0.00665     0.05918
  largest force 11.8 meV/Å
point 2
DAV:   9    -0.143478516627E+04    0.53311E-07   -0.65248E-06  7320   0.769E-03
   1 F= -.14347852E+04 E0= -.14347852E+04  d E =0.000000E+00
  in kB      -0.07689    -0.22352    -0.23288     0.21280    -0.00034     0.05369
  largest force 9.0 meV/Å
point 3
DAV:   8    -0.143478523520E+04   -0.10700E-06   -0.24511E-06  5520   0.116E-02
   1 F= -.14347852E+04 E0= -.14347852E+04  d E =0.000000E+00
  in kB      -0.07227    -0.22183    -0.23201     0.21573     0.00164     0.05330
  largest force 6.8 meV/Å
point 4
DAV:   8    -0.143478529808E+04    0.80290E-08   -0.56071E-07  4410   0.396E-03
   1 F= -.14347853E+04 E0= -.14347853E+04  d E =0.000000E+00
  in kB      -0.07120    -0.22405    -0.23184     0.21405    -0.00059     0.05350
  largest force 6.9 meV/Å
point 5
DAV:  14    -0.143478542187E+04   -0.80090E-07   -0.19074E-07  4410   0.231E-03
   1 F= -.14347854E+04 E0= -.14347854E+04  d E =0.000000E+00
  in kB      -0.05397    -0.23312    -0.22614     0.19363    -0.01476     0.04929
  largest force 13.1 meV/Å
point 6
DAV:  14    -0.143478559464E+04    0.13504E-07   -0.13763E-07  4335   0.194E-03
   1 F= -.14347856E+04 E0= -.14347856E+04  d E =0.000000E+00
  in kB      -0.06167    -0.23009    -0.23012     0.18821    -0.00914     0.05387
  largest force 2.3 meV/Å
point 7
DAV:  14    -0.143478562807E+04   -0.12114E-07   -0.12516E-07  4275   0.172E-03
   1 F= -.14347856E+04 E0= -.14347856E+04  d E =0.000000E+00
  in kB      -0.06150    -0.23158    -0.23176     0.18647    -0.00467     0.05613
  largest force 2.3 meV/Å
point 8
DAV:  14    -0.143478565118E+04   -0.62973E-08   -0.64292E-08  4170   0.131E-03
   1 F= -.14347857E+04 E0= -.14347857E+04  d E =0.000000E+00
  in kB      -0.06194    -0.23283    -0.23235     0.18860    -0.00243     0.05625
  largest force 1.9 meV/Å
point 9
DAV:  14    -0.143478567576E+04   -0.17910E-07   -0.11954E-07  4365   0.183E-03
   1 F= -.14347857E+04 E0= -.14347857E+04  d E =0.000000E+00
  in kB      -0.05910    -0.23686    -0.23202     0.18765    -0.00061     0.05786
  largest force 5.9 meV/Å
point 10
DAV:  14    -0.143478567581E+04    0.50932E-10   -0.10215E-08  4095   0.432E-04
   1 F= -.14347857E+04 E0= -.14347857E+04  d E =0.000000E+00
  in kB      -0.05871    -0.23639    -0.23164     0.18766    -0.00062     0.05790
  largest force 5.8 meV/Å
```

Less the offset, the relaxed stress is -0.012 0.008 0.005 -0.001 0.004 0.005 GPa, and the opposite strain's -0.012 0.006 0.005 0.000 -0.006 -0.019. Half their difference is 0.000 0.001 0.000 0.000 0.005 0.012 GPa. Doubled, that is 0.000 0.002 -0.001 -0.001 0.010 0.024 GPa, against the whole strain's 0.001 0.003 -0.002 -0.001 0.009 0.027. The difference has a part of 0.0000 GPa that is common to the three normal stresses, and at most 0.0030 GPa besides. The first is read as noise in the pressure, which any strain would have, and over a normal strain of 2% it is 0.00 GPa in a constant. The second holds noise as well as any curvature, and over the whole strain's smallest component, 3%, it is 0.10 GPa.

### The tensor

A least-squares fit of a tensor with the crystal's symmetry to all these stresses has 15 to spare. It leaves at most 0.06 GPa unexplained in a constant, and a standard deviation of 0.03 GPa. With the atoms relaxed it is, in GPa:

```
     5.5      2.7      1.2      0.3      0.0      0.0
     2.7      5.4      1.4     -0.3      0.1      0.1
     1.2      1.4      4.2     -0.1     -0.1     -0.1
     0.3     -0.3     -0.1      0.7      0.0      0.0
     0.0      0.1     -0.1      0.0      0.6      0.3
     0.0      0.1     -0.1      0.0      0.3      0.9
```

With the atoms clamped it is:

```
     6.1      2.7      1.6      0.3      0.0      0.1
     2.7      6.2      2.2     -0.2      0.1      0.1
     1.6      2.2      5.3     -0.1     -0.1     -0.1
     0.3     -0.2     -0.1      1.5      0.0      0.0
     0.0      0.1     -0.1      0.0      1.3      0.3
     0.1      0.1     -0.1      0.0      0.3      1.3
```

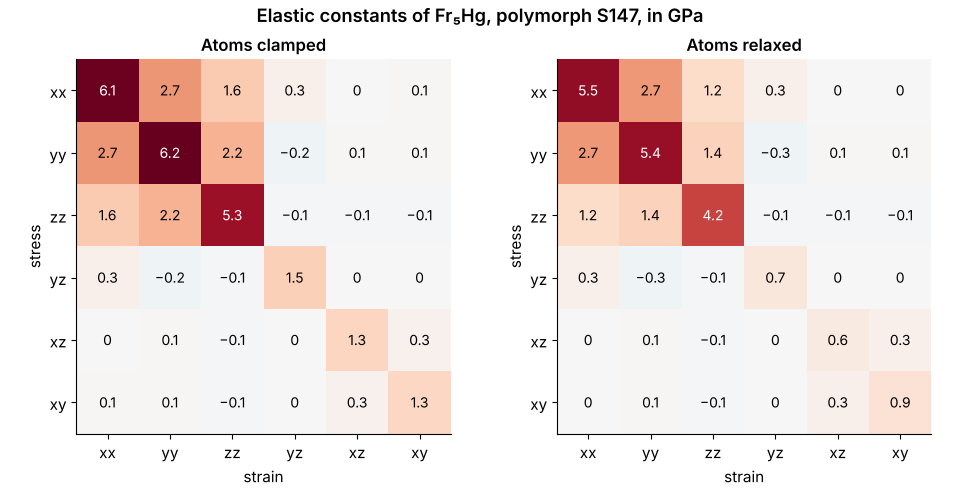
The elastic constants of polymorph S147 in GPa, with the atoms carried along by the strain (left) and after they relax (right). The atoms' own relaxation lowers the six diagonal constants by 9 to 58%.

The error bar of a constant is taken as the root of the summed squares of the fit's scatter and the change with the size of the strain, which is √(0.03² + 0.10²) = 0.11 GPa. A constant with an index of 1, 2 or 3 also has the noise in the pressure, which makes √(0.11² + 0.00²) = 0.11 GPa. It covers those alone, as far as the runs here test them. It leaves out the k-mesh, which wasn't tested, the cutoff, the Fourier grids, the limit on forces, the stress left in the unstrained cell, the functional's error and the effect of temperature.

A crystal is mechanically stable if every strain costs energy, which needs all six eigenvalues to be positive in Kelvin's form, where each shear's row and column is multiplied by √2. They are 0.8, 1.2, 2.1, 2.9, 3.6 and 8.9 GPa. It is mechanically stable, since the tensor's least eigenvalue is 0.8 GPa, for a strain in the proportions ε₄ = 0.11, ε₅ = 1, ε₆ = −0.59. This tests uniform strains only. The atoms relax within each strained cell's own size and symmetry, so an unstable vibration need not show.

A strain moves atoms by up to 0.29 Å, and one pair of cells lies 0.07 meV per atom below what a linear response would give, so the softer constants may depend on the strain's size.

### A polycrystal's moduli

The compliance is the tensor's inverse. In 1/TPa it is:

```
  262.07  -130.61   -32.55  -174.33    11.53    -2.89
 -130.61   272.04   -53.31   152.50   -25.66   -20.91
  -32.55   -53.31   269.09    38.53    25.65    26.71
 -174.33   152.50    38.53  1539.25    90.58   -33.30
   11.53   -25.66    25.65    90.58  2154.40  -710.61
   -2.89   -20.91    26.71   -33.30  -710.61  1362.23
```

Voigt's bound gives every grain the same strain. With A = C₁₁ + C₂₂ + C₃₃ = 15.1, B = C₁₂ + C₁₃ + C₂₃ = 5.3 and D = C₄₄ + C₅₅ + C₆₆ = 2.2 GPa, the bulk modulus is (A + 2B)/9 = 2.8 GPa and the shear modulus (A − B + 3D)/15 = 1.1 GPa. Reuss's bound gives every grain the same stress. The same sums of the compliance are A′ = 803.20, B′ = -216.47 and D′ = 5055.88 per TPa, so the bulk modulus is 1/(A′ + 2B′) = 2.7 GPa and the shear modulus 15/(4A′ − 4B′ + 3D′) = 0.8 GPa.

Hill's means of the two bounds are K = 2.8 GPa and G = 0.9 GPa. Young's modulus is then 9KG/(3K + G) = 2.5 GPa, and Poisson's ratio (3K − 2G)/(6K + 2G) = 0.348. The universal index of anisotropy comes from the ratios of the bounds, as 5 × 1.091/0.779 + 2.848/2.701 − 6 = 2.05, where an isotropic solid has 0. The bounds are so far apart that the means are only a rough guide.

Pugh's ratio K/G is 2.97. The larger it is, the more easily the crystal shears for its resistance to compression.

### How it depends on direction

Written with four indices, C_ijkl is the entry of Voigt's matrix, and S_ijkl is that of the compliance above, halved for each of its two pairs of indices that is a shear. Along a unit vector n, Young's modulus is 1/(S_ijkl n_i n_j n_k n_l), and the linear compressibility, by which a pressure shortens that direction, is S_ijkk n_i n_j. The shear modulus and Poisson's ratio also depend on a second direction at right angles, so the table has their ranges. The squares of the three sound speeds are the eigenvalues of C_ijkl n_j n_l over the density. The directions are those of the conventional cell.

| direction | Young's modulus (GPa) | linear compressibility (1/TPa) | shear modulus (GPa) | Poisson's ratio | sound speeds (km/s) |
| --- | --- | --- | --- | --- | --- |
| [1 0 0] | 3.8 | 98.78 | 0.4 to 1.1 | -0.07 to 0.69 | 0.32, 0.52, 1.19 |
| [0 1 0] | 3.7 | 87.95 | 0.6 to 0.7 | 0.19 to 0.48 | 0.42, 0.48, 1.18 |
| [0 0 1] | 3.7 | 182.14 | 0.5 to 0.7 | 0.04 to 0.28 | 0.37, 0.44, 1.03 |
| [1 1 0] | 2.7 | 91.81 | 0.5 to 1.3 | -0.13 to 0.88 | 0.37, 0.59, 1.15 |
| [1 −1 0] | 2.6 | 89.59 | 0.6 to 1.4 | -0.06 to 0.83 | 0.38, 0.60, 1.12 |
| [1 0 1] | 3.6 | 183.25 | 0.5 to 0.7 | 0.12 to 0.23 | 0.38, 0.43, 1.03 |
| [1 0 −1] | 3.3 | 178.67 | 0.5 to 0.7 | -0.03 to 0.44 | 0.38, 0.46, 1.03 |
| [0 1 1] | 3.2 | 182.21 | 0.5 to 0.7 | 0.11 to 0.30 | 0.41, 0.45, 1.02 |
| [0 1 −1] | 3.4 | 174.29 | 0.4 to 0.8 | 0.00 to 0.41 | 0.34, 0.50, 1.03 |
| [1 1 1] | 3.1 | 183.40 | 0.5 to 0.7 | 0.13 to 0.31 | 0.41, 0.46, 1.01 |
| [1 1 −1] | 2.9 | 171.31 | 0.4 to 0.8 | 0.09 to 0.41 | 0.38, 0.50, 1.02 |
| [1 −1 1] | 3.3 | 175.24 | 0.4 to 0.8 | 0.03 to 0.39 | 0.35, 0.49, 1.03 |
| [1 −1 −1] | 3.0 | 178.73 | 0.5 to 0.8 | -0.03 to 0.49 | 0.38, 0.49, 1.01 |

Over all directions, given as Cartesian unit vectors, Young's modulus runs from 1.2 GPa along (0.67, 0.42, -0.61) to 4.1 GPa along (0.01, 0.99, -0.16), and the linear compressibility runs from 87.30 per TPa along (-0.08, 0.99, -0.08) to 184.36 per TPa along (0.07, 0.09, 0.99). The shear modulus runs from 0.4 to 1.8 GPa, and Poisson's ratio from -0.14 to 0.88. For some directions of pull it widens sideways, with a negative Poisson's ratio.

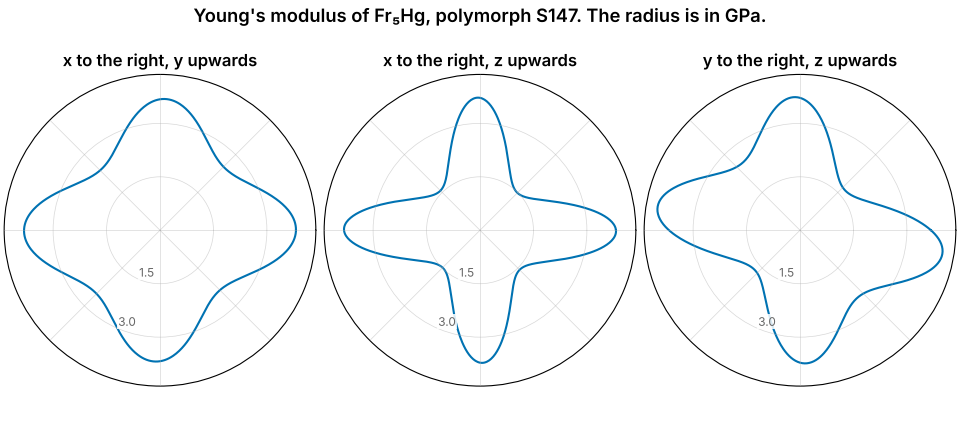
Young's modulus of polymorph S147 along each direction in the three Cartesian planes. An isotropic solid would give three equal circles. Over all directions, in these planes or not, it runs from 1.2 to 4.1 GPa.

### Sound and the Debye temperature

With the standard atomic masses, or that of one of its longest-lived isotopes for an element that has none, the cell's 5262.76 u in 2231.44 Å³ make a density ρ of 3.916 g/cm³. In a polycrystal the longitudinal speed is √((K + 4G/3)/ρ) = 1.013 km/s and the transverse √(G/ρ) = 0.489 km/s. With these as v_l and v_t, Debye's mean speed is v = [(2/v_t³ + 1/v_l³)/3]^(−1/3) = 0.549 km/s. Averaging the single crystal's own 1/v³ over directions gives 0.534 km/s instead. With 24 atoms in the cell, Debye's wave number is k_D = (6π² N/V)^(1/3) = 0.8604 per Å, and the Debye temperature is ħ k_D v/k_B = 36 K. It governs the lattice's heat capacity at low temperatures, and ignores the optical branches.

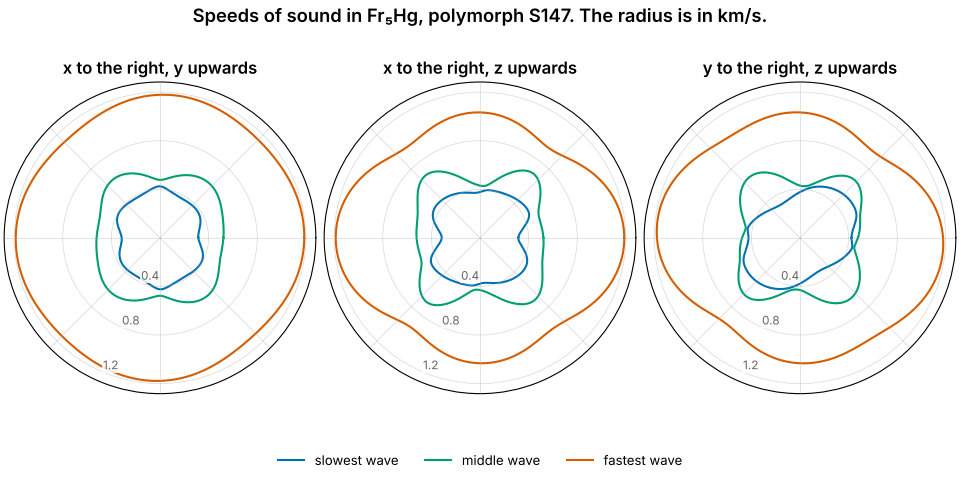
The phase speeds of the three sound waves of polymorph S147 along each direction in the three Cartesian planes. In these planes the slowest falls to 0.32 km/s, and the fastest reaches 1.19 km/s.

For error bars, the working above was repeated on 1,000 tensors. In each, every independent constant was shifted by a Gaussian draw with a standard deviation of 0.11 GPa. The noise in the pressure, 0.00 GPa, was drawn once for all the constants whose indices are both at most 3, and separately for each that has one such index. 2 of those tensors were unstable, and were left out. Half the range that holds the middle 68% of the results gives K = 2.77 ± 0.05 GPa, G = 0.9 ± 0.1 GPa, a Young's modulus of 2.5 ± 0.2 GPa, a Poisson's ratio of 0.348 ± 0.011, a longitudinal speed of 1.01 ± 0.01 km/s, a transverse speed of 0.49 ± 0.02 km/s and a Debye temperature of 36 ± 1 K. These leave out the uncertainty of Hill's mean itself, which the bounds put within ±0.1 GPa for K and ±0.2 GPa for G.

### Films

A film that is held to a substrate has an equal strain e in its plane and no stress on its faces. Its energy per volume is M e², where M is the plane's biaxial modulus, and its strain along the normal is proportional to e. The tensor gives these for the low-index planes:

| plane | biaxial modulus (GPa) | normal strain over e | energy at a misfit of 2% (meV/atom) |
| --- | --- | --- | --- |
| (1 0 0) | 4.8 | -0.71 | 1.1 |
| (0 1 0) | 4.2 | -0.81 | 1.0 |
| (0 0 1) | 7.3 | -0.63 | 1.7 |
| (1 1 0) | 4.1 | -0.84 | 0.9 |
| (1 0 1) | 4.4 | -0.85 | 1.0 |
| (1 0 −1) | 4.8 | -0.73 | 1.1 |
| (1 −1 0) | 3.6 | -0.98 | 0.8 |
| (0 1 1) | 3.6 | -1.02 | 0.8 |
| (0 1 −1) | 4.6 | -0.74 | 1.1 |
| (1 1 1) | 4.4 | -0.78 | 1.0 |
| (1 1 −1) | 3.6 | -0.97 | 0.8 |
| (1 −1 1) | 3.1 | -1.11 | 0.7 |
| (1 −1 −1) | 3.9 | -0.88 | 0.9 |

### How far to trust it

These are the constants of a perfect crystal at 0 K without vibrations. Warming usually softens a crystal, and pores soften a polycrystal much more. No error bar here covers the functional's own error.

Further known sources of error: the size of the finite steps or strains.

## Ideal strength of Fr5Hg, polymorph S147

The ideal strength is the highest stress that a perfect crystal bears before it gives way. A real one fails at its flaws far sooner, but the ideal strength sets the limit, and shows which bonds go first and whether shear or tension is the easier way to fail.

The settings and the unstrained structure are those of the elastic constants: VASP with plane waves up to 600 eV and r²SCAN+rVV10, in a cell of 24 atoms with a 8×5×1 k-mesh. In this calculation the cell at rest has no gap, so every cell's levels are filled by linear tetrahedra, whether or not its distortion opens one. There is no spin polarisation or spin–orbit coupling. A load is applied in steps, each to the last one's relaxed cell. One strain is imposed, and the other five and the atoms relax until those stresses match the unstrained cell's, to forces under 10 meV/Å, or 20 after eight points. A relaxation starts from a guess in the open learned potential PET-MAD, where that stays near the start. That guess could break a bond too soon, so where the stress falls by over 3% straight after its highest, the step is done again without it. A load ends once its stress has fallen by about 2% from its highest, or after twelve steps or 1,200 core-hours, or at a step that doesn't settle. So only the first peak is found, which may be a slip or a change of structure rather than a fracture. The first pull is across the most widely spaced planes. The shear slides the most widely spaced planes along their shortest repeat, in one sense only. The cell keeps whatever symmetry the load leaves it, so a weaker way of failing that breaks that symmetry, or needs a larger cell, would be missed. The numbers of k-points and of points in the Fourier grids stay as they were, so along a stretch the k-mesh gets finer and the grids coarser.

For each point the listings have VASP's last cycle, its energy in eV and its stress, and then the largest force. The stress is in kbar, in the order xx, yy, zz, xy, yz, zx, and is positive in compression. In the tables it is multiplied by −0.1 and resolved on the load. It is the true stress, and the strain is the engineering one. Normal stresses first have the finite basis's offset taken off, which is 0.018 GPa, with tension positive, times the unstrained volume over the cell's own. The unstrained cell keeps a stress of -0.011 0.007 0.006 -0.001 -0.001 -0.005 GPa, with tension positive and in the order xx, yy, zz, yz, xz, xy. Indices are the conventional cell's, and Cartesian directions refer to the Cartesian frame of the conventional cell's vectors. The unstrained cell's last point was:

```
DAV:  14    -0.143478684383E+04   -0.55661E-09   -0.11068E-08  4185   0.641E-04
   1 F= -.14347868E+04 E0= -.14347868E+04  d E =0.000000E+00
  in kB      -0.07194    -0.24311    -0.23313     0.04772     0.01144     0.01156
```

### The pull across (0 0 1)

In Cartesian axes the pull is along (0.01, 0.01, 1.00). Each step adds a strain of 3% to the last cell.

Step 1:

```
point 1
DAV:  13    -0.143474412970E+04   -0.45121E-06   -0.16830E-06  5625   0.487E-03
   1 F= -.14347441E+04 E0= -.14347441E+04  d E =0.000000E+00
  in kB       0.71495     0.19059    -1.26679     0.03729     0.08658     0.02024
  largest force 30.2 meV/Å
point 2
DAV:  12    -0.143475563951E+04   -0.76318E-07   -0.16798E-06  5100   0.558E-03
   1 F= -.14347556E+04 E0= -.14347556E+04  d E =0.000000E+00
  in kB      -0.20742    -0.30371    -1.37114     0.05710     0.06447     0.03198
  largest force 15.3 meV/Å
point 3
DAV:  10    -0.143475627806E+04   -0.75464E-06   -0.22316E-06  5505   0.923E-03
   1 F= -.14347563E+04 E0= -.14347563E+04  d E =0.000000E+00
  in kB      -0.09473    -0.26158    -1.31615     0.04242     0.04799     0.02654
  largest force 8.7 meV/Å
point 4
DAV:  11    -0.143475696853E+04   -0.18972E-06   -0.16374E-06  5370   0.775E-03
   1 F= -.14347570E+04 E0= -.14347570E+04  d E =0.000000E+00
  in kB      -0.01246    -0.20739    -1.28531     0.03945     0.03440     0.02221
  largest force 8.8 meV/Å
point 5
DAV:  12    -0.143475783763E+04   -0.94200E-06   -0.40622E-06  7725   0.618E-03
   1 F= -.14347578E+04 E0= -.14347578E+04  d E =0.000000E+00
  in kB       0.01168    -0.19981    -1.27923     0.03971     0.00197     0.01694
  largest force 11.9 meV/Å
point 6
DAV:  14    -0.143474932714E+04    0.17291E-07   -0.92882E-07  5115   0.469E-03
   1 F= -.14347493E+04 E0= -.14347493E+04  d E =0.000000E+00
  in kB       0.08814    -0.13095    -1.25190    -0.02974    -0.09459     0.01823
  largest force 27.5 meV/Å
point 7
DAV:  13    -0.143475811230E+04   -0.27825E-06   -0.40419E-06  7185   0.104E-02
   1 F= -.14347581E+04 E0= -.14347581E+04  d E =0.000000E+00
  in kB      -0.05907    -0.25181    -1.32658     0.05807    -0.01814     0.01936
  largest force 8.4 meV/Å
point 8
DAV:  12    -0.143475867623E+04   -0.16559E-06   -0.83496E-07  4590   0.376E-03
   1 F= -.14347587E+04 E0= -.14347587E+04  d E =0.000000E+00
  in kB      -0.05390    -0.22217    -1.31100     0.03613    -0.00353     0.01913
  largest force 6.0 meV/Å
point 9
DAV:  10    -0.143475885079E+04   -0.84228E-06   -0.24231E-06  6060   0.654E-03
   1 F= -.14347589E+04 E0= -.14347589E+04  d E =0.000000E+00
  in kB      -0.04754    -0.26081    -1.30132     0.04754    -0.09748    -0.00691
  largest force 78.0 meV/Å
point 10
DAV:  12    -0.143475894176E+04   -0.73072E-06   -0.24539E-06  6975   0.502E-03
   1 F= -.14347589E+04 E0= -.14347589E+04  d E =0.000000E+00
  in kB      -0.07074    -0.23316    -1.31367     0.04158     0.00097     0.01463
  largest force 4.6 meV/Å
```

The last point's cell, positions and forces are:

```
  volume of cell :     2278.48
      direct lattice vectors                 reciprocal lattice vectors
     5.382240035 -0.025048001 -0.071562196     0.185921181  0.001334374  0.008929296
     0.062796472 -9.249030351  0.074638417    -0.000528857 -0.108138569 -0.001925294
     2.194246280  0.804827806-45.807733873    -0.000291313 -0.000178284 -0.021847461

 POSITION                                       TOTAL-FORCE (eV/Angst)
 -----------------------------------------------------------------------------------
      2.12670     -7.18421    -15.18752         0.000838      0.001381     -0.003310
      2.09077     -1.01631    -15.23531         0.002228     -0.000345     -0.003452
      4.78635     -2.57239    -15.25981         0.000829      0.001381     -0.003210
      4.81325     -5.65318    -15.23397         0.002207     -0.000417     -0.002940
      4.82795      0.27034    -40.50031        -0.000408     -0.000356      0.001613
      4.68869     -6.00232    -45.01416         0.000285     -0.000528      0.001409
      2.40999     -1.03365    -31.28931        -0.000245     -0.000592      0.000694
      2.30001     -7.30901    -35.82002        -0.000249     -0.000222      0.001425
      5.28127     -2.36610    -22.15920        -0.003432     -0.001590      0.002041
      5.25696     -8.62369    -26.68022        -0.000382     -0.000127     -0.003517
      4.80447     -8.75468    -17.60652         0.001119     -0.000022      0.002363
      4.86390     -8.71838    -12.81913         0.000031      0.000989      0.004469
      2.33442     -3.85965     -3.77960        -0.000591     -0.001085     -0.000582
      2.15853     -0.90583     -8.37168        -0.000019     -0.000596     -0.002674
      2.15031     -4.34329    -40.42624         0.000012      0.000538      0.001520
      7.37249     -1.39239    -45.08724        -0.000485      0.000773      0.001154
      5.11408     -5.67172    -31.28359        -0.000174      0.000289      0.000445
      4.97174     -2.69805    -35.89648         0.000013      0.000183      0.001689
      2.60303     -6.97765    -22.08461        -0.002524     -0.001881      0.002235
      2.52406     -3.98485    -26.68293        -0.000127     -0.000970     -0.003046
      2.08260     -4.11737    -17.60689         0.001490      0.000038      0.001718
      2.14062     -4.08159    -12.81873         0.000011      0.000775      0.003543
      5.04140     -8.50021     -3.77661        -0.000196      0.001160     -0.000725
      4.87130     -5.54587     -8.36566        -0.000230      0.001224     -0.002864
 -----------------------------------------------------------------------------------
    total drift:                               -0.000885     -0.000309     -0.009344
```

Step 2:

```
point 1
DAV:  13    -0.143467801576E+04    0.19674E-07   -0.16916E-06  5910   0.398E-03
   1 F= -.14346780E+04 E0= -.14346780E+04  d E =0.000000E+00
  in kB      -0.44972    -0.71831    -2.80099     0.06449    -0.01231     0.00494
  largest force 70.8 meV/Å
point 2
DAV:  11    -0.143468509843E+04   -0.44468E-06   -0.15715E-06  5220   0.474E-03
   1 F= -.14346851E+04 E0= -.14346851E+04  d E =0.000000E+00
  in kB       0.19668     0.03358    -2.26450    -0.01102    -0.00992    -0.00829
  largest force 30.9 meV/Å
point 3
DAV:  10    -0.143468737917E+04   -0.10240E-06   -0.99218E-07  4860   0.458E-03
   1 F= -.14346874E+04 E0= -.14346874E+04  d E =0.000000E+00
  in kB      -0.10471    -0.21850    -2.42060     0.05497    -0.01179    -0.00253
  largest force 4.8 meV/Å
point 4
DAV:  10    -0.143468722347E+04   -0.13145E-06   -0.86092E-07  4755   0.423E-03
   1 F= -.14346872E+04 E0= -.14346872E+04  d E =0.000000E+00
  in kB      -0.05895    -0.27296    -2.43498     0.04485    -0.01704    -0.00290
  largest force 6.2 meV/Å
point 5
DAV:   8    -0.143468754815E+04   -0.10898E-05   -0.84146E-06  7650   0.108E-02
   1 F= -.14346875E+04 E0= -.14346875E+04  d E =0.000000E+00
  in kB      -0.04680    -0.26167    -2.41909     0.04189    -0.01552     0.00170
  largest force 4.4 meV/Å
point 6
DAV:   9    -0.143468822399E+04   -0.51096E-06   -0.19747E-06  5730   0.925E-03
   1 F= -.14346882E+04 E0= -.14346882E+04  d E =0.000000E+00
  in kB      -0.10131    -0.19573    -2.39613     0.02049    -0.00692    -0.01704
  largest force 6.8 meV/Å
point 7
DAV:   9    -0.143468813990E+04   -0.92623E-08   -0.30439E-06  6645   0.989E-03
   1 F= -.14346881E+04 E0= -.14346881E+04  d E =0.000000E+00
  in kB      -0.07383    -0.21714    -2.40698     0.04735    -0.00675    -0.01112
  largest force 6.5 meV/Å
point 8
DAV:  13    -0.143468635065E+04   -0.97307E-06   -0.23753E-06  5835   0.716E-03
   1 F= -.14346864E+04 E0= -.14346864E+04  d E =0.000000E+00
  in kB      -0.03259    -0.35837    -2.48097     0.13052     0.01008     0.00028
  largest force 18.7 meV/Å
point 9
DAV:   9    -0.143468773086E+04   -0.11960E-05   -0.59300E-06  7800   0.137E-02
   1 F= -.14346877E+04 E0= -.14346877E+04  d E =0.000000E+00
  in kB      -0.00029    -0.27105    -2.44152     0.09332    -0.00128    -0.01026
  largest force 12.1 meV/Å
point 10
DAV:  13    -0.143468203253E+04   -0.97956E-06   -0.13944E-06  5430   0.448E-03
   1 F= -.14346820E+04 E0= -.14346820E+04  d E =0.000000E+00
  in kB      -0.23585    -0.05614    -2.33964    -0.14149    -0.03464    -0.04409
  largest force 56.2 meV/Å
point 11
DAV:  13    -0.143468872070E+04   -0.61096E-06   -0.82166E-07  4680   0.420E-03
   1 F= -.14346887E+04 E0= -.14346887E+04  d E =0.000000E+00
  in kB      -0.07115    -0.23858    -2.42341     0.03887    -0.00733    -0.01171
  largest force 5.1 meV/Å
```

The last point's cell, positions and forces are:

```
  volume of cell :     2331.96
      direct lattice vectors                 reciprocal lattice vectors
     5.374935425 -0.019777647 -0.055747215     0.186136570  0.001170844  0.008052169
     0.054222446 -9.203043608  0.084766198    -0.000420220 -0.108680226 -0.001959163
     2.035371841  0.842508060-47.172828585    -0.000220725 -0.000196674 -0.021211680

 POSITION                                       TOTAL-FORCE (eV/Angst)
 -----------------------------------------------------------------------------------
      2.11403     -7.10617    -15.62821        -0.000360      0.002835     -0.000871
      2.08341     -0.97224    -15.68249         0.003240      0.003277     -0.000547
      4.77518     -2.51433    -15.69760        -0.000779      0.002503     -0.000899
      4.79699     -5.58356    -15.66821         0.004032      0.002982     -0.000741
      4.68056      0.31542    -41.68558        -0.000174     -0.000287     -0.000326
      4.51760     -5.93366    -46.34659         0.000126     -0.000232     -0.000257
      2.27747     -1.00798    -32.20189        -0.000489     -0.000389     -0.000632
      2.15580     -7.23846    -36.86284        -0.000056     -0.000256     -0.000737
      5.08104     -2.41686    -22.78461        -0.001439     -0.000432      0.001081
      5.10035     -8.58279    -27.44999        -0.000931     -0.000453      0.000256
      4.79292     -8.66975    -18.06107        -0.000756     -0.001342      0.000707
      4.83768     -8.62498    -13.22709         0.000078     -0.002517      0.000484
      2.30570     -3.84619     -3.90890        -0.000061      0.000037      0.000535
      2.14490     -0.87079     -8.64996        -0.000112      0.000269      0.000308
      2.00692     -4.27680    -41.61468         0.000065      0.000054     -0.000219
      7.19337     -1.34256    -46.41929         0.000045      0.000041      0.000152
      4.97671     -5.61990    -32.18639        -0.000332     -0.000220     -0.000273
      4.82992     -2.64741    -36.93450        -0.000271      0.000051     -0.000688
      2.40618     -7.00776    -22.70897        -0.000995     -0.000867      0.000546
      2.37692     -3.97105    -27.46466        -0.000801     -0.000612     -0.000168
      2.07913     -4.05791    -18.07532        -0.000736     -0.001367      0.000611
      2.12172     -4.01378    -13.24115         0.000479     -0.002666      0.000505
      5.00965     -8.45786     -3.89496         0.000140      0.000111      0.000758
      4.84716     -5.48125     -8.63291         0.000088     -0.000522      0.000413
 -----------------------------------------------------------------------------------
    total drift:                                0.002830      0.003098      0.005685
```

Step 3:

```
point 1
DAV:  13    -0.143455842589E+04   -0.11440E-05   -0.22849E-06  5850   0.525E-03
   1 F= -.14345584E+04 E0= -.14345584E+04  d E =0.000000E+00
  in kB      -0.38032    -0.64690    -3.85076     0.04370    -0.00841    -0.03109
  largest force 73.5 meV/Å
point 2
DAV:  11    -0.143456699021E+04   -0.76890E-06   -0.35155E-06  7470   0.679E-03
   1 F= -.14345670E+04 E0= -.14345670E+04  d E =0.000000E+00
  in kB       0.06871    -0.09637    -3.33017     0.02077    -0.02395    -0.03703
  largest force 21.0 meV/Å
point 3
DAV:  10    -0.143456791162E+04    0.61113E-06   -0.74035E-07  4440   0.456E-03
   1 F= -.14345679E+04 E0= -.14345679E+04  d E =0.000000E+00
  in kB      -0.08358    -0.23654    -3.45138     0.06528    -0.02373    -0.02838
  largest force 3.5 meV/Å
```

The last point's cell, positions and forces are:

```
  volume of cell :     2391.08
      direct lattice vectors                 reciprocal lattice vectors
     5.368646941 -0.023763853 -0.054168846     0.186350195  0.001305745  0.007705083
     0.061050627 -9.172418341  0.077876168    -0.000500729 -0.109041039 -0.001790687
     2.003321496  0.788665354-48.584700692    -0.000208571 -0.000176237 -0.020594072

 POSITION                                       TOTAL-FORCE (eV/Angst)
 -----------------------------------------------------------------------------------
      2.11683     -7.09164    -16.12267        -0.002140     -0.000285      0.001378
      2.08304     -0.98130    -16.17432         0.002187     -0.000119      0.002715
      4.77041     -2.51755    -16.18830        -0.001977     -0.000251      0.001376
      4.79798     -5.57911    -16.16248         0.002291     -0.000360      0.002653
      4.64572      0.26624    -42.92519        -0.000212      0.000055      0.000839
      4.48923     -5.96834    -47.72511         0.000246      0.000243     -0.000005
      2.25055     -1.03999    -33.16297        -0.000466     -0.000501     -0.000438
      2.13622     -7.25497    -37.97264         0.000118     -0.000380      0.000220
      5.03573     -2.45674    -23.45717        -0.000661      0.000058     -0.000036
      5.07508     -8.59255    -28.26926        -0.000946      0.000076     -0.000742
      4.79389     -8.65505    -18.57024        -0.000503      0.000165     -0.001342
      4.83638     -8.61312    -13.69728         0.001954      0.000374     -0.001817
      2.30319     -3.83704     -4.01036         0.000162      0.000197      0.000197
      2.14115     -0.87691     -8.90002        -0.000196      0.001290     -0.000480
      1.98020     -4.30819    -42.85842        -0.000009      0.000246      0.000863
      7.15550     -1.39418    -47.79332         0.000107      0.000461     -0.000025
      4.95299     -5.63877    -33.14955        -0.000237      0.000008     -0.000248
      4.80204     -2.68152    -38.04035         0.000024      0.000217      0.000352
      2.36941     -7.02966    -23.38678        -0.000489     -0.000948     -0.000278
      2.35138     -3.99384    -28.28160        -0.000866     -0.000405     -0.000918
      2.07953     -4.05690    -18.58240        -0.000387      0.000256     -0.001024
      2.12066     -4.01488    -13.70767         0.002051      0.000149     -0.002881
      5.00857     -8.43429     -3.99872         0.000161     -0.000313      0.000091
      4.84497     -5.47291     -8.88601        -0.000213     -0.000234     -0.000451
 -----------------------------------------------------------------------------------
    total drift:                                0.000170     -0.003486     -0.002940
```

Step 4:

```
point 1
DAV:  18    -0.143440593706E+04   -0.11213E-05   -0.13715E-07  4410   0.215E-03
   1 F= -.14344059E+04 E0= -.14344059E+04  d E =0.000000E+00
  in kB      -0.45814    -0.59184    -4.00894     0.02029    -0.01514    -0.04414
  largest force 10.2 meV/Å
point 2
DAV:  14    -0.143440925686E+04    0.10353E-05   -0.43700E-07  4410   0.300E-03
   1 F= -.14344093E+04 E0= -.14344093E+04  d E =0.000000E+00
  in kB      -0.03891    -0.25777    -4.04905     0.03352    -0.00709    -0.02935
  largest force 9.9 meV/Å
point 3
DAV:  14    -0.143441000672E+04    0.87101E-06   -0.22992E-07  4410   0.251E-03
   1 F= -.14344100E+04 E0= -.14344100E+04  d E =0.000000E+00
  in kB      -0.04515    -0.22901    -4.06909     0.05338     0.00044    -0.01699
  largest force 11.3 meV/Å
point 4
DAV:  18    -0.143441196203E+04    0.11071E-05   -0.14770E-07  4410   0.227E-03
   1 F= -.14344120E+04 E0= -.14344120E+04  d E =0.000000E+00
  in kB      -0.03918    -0.16007    -4.09207     0.05791     0.00420    -0.01845
  largest force 12.5 meV/Å
point 5
DAV:  12    -0.143441214344E+04    0.10135E-05   -0.77576E-07  4410   0.467E-03
   1 F= -.14344121E+04 E0= -.14344121E+04  d E =0.000000E+00
  in kB      -0.05214    -0.18648    -4.05353     0.08577     0.02302    -0.00991
  largest force 8.3 meV/Å
point 6
DAV:  11    -0.143441228762E+04    0.54054E-06   -0.59782E-07  4410   0.478E-03
   1 F= -.14344123E+04 E0= -.14344123E+04  d E =0.000000E+00
  in kB      -0.05574    -0.24077    -4.02088     0.09885     0.01488    -0.00410
  largest force 4.0 meV/Å
point 7
DAV:   8    -0.143441123770E+04    0.71408E-06   -0.84011E-06  8235   0.993E-03
   1 F= -.14344112E+04 E0= -.14344112E+04  d E =0.000000E+00
  in kB      -0.03997    -0.30692    -3.98507     0.11873     0.00172     0.00999
  largest force 8.2 meV/Å
point 8
DAV:  13    -0.143441152081E+04   -0.87440E-06   -0.69434E-07  4410   0.381E-03
   1 F= -.14344115E+04 E0= -.14344115E+04  d E =0.000000E+00
  in kB      -0.02704    -0.33044    -3.93096    -0.04648    -0.00937     0.01822
  largest force 18.5 meV/Å
point 9
DAV:  13    -0.143441211906E+04    0.84112E-06   -0.37873E-07  4410   0.366E-03
   1 F= -.14344121E+04 E0= -.14344121E+04  d E =0.000000E+00
  in kB      -0.03794    -0.27866    -3.97781     0.07215    -0.00516     0.00519
  largest force 6.8 meV/Å
point 10
DAV:  10    -0.143441320856E+04   -0.60329E-06   -0.13415E-06  4830   0.594E-03
   1 F= -.14344132E+04 E0= -.14344132E+04  d E =0.000000E+00
  in kB      -0.05080    -0.25146    -3.94739     0.02720    -0.00976     0.00372
  largest force 6.9 meV/Å
```

The last point's cell, positions and forces are:

```
  volume of cell :     2436.21
      direct lattice vectors                 reciprocal lattice vectors
     5.318215717 -0.055451376  0.264715914     0.188247099  0.002509169 -0.003775903
     0.118218311 -9.208337121 -0.225381104    -0.001230895 -0.108661192  0.001967204
    -0.987535360 -0.890853779-49.825430437     0.001005700  0.000504851 -0.020099032

 POSITION                                       TOTAL-FORCE (eV/Angst)
 -----------------------------------------------------------------------------------
      1.37352     -7.65431    -16.70547         0.002536     -0.000592      0.001238
      1.31168     -1.51235    -16.55196        -0.001769      0.000598      0.001786
      3.97324     -3.07787    -16.45989         0.003092     -0.000800      0.000621
      4.02949     -6.14409    -16.53303        -0.001081      0.000631      0.002854
      1.78845     -1.27023    -43.83992        -0.000297     -0.000289      0.000270
      1.42615     -7.70600    -48.98803         0.000477      0.000022     -0.000050
      0.04172     -2.21774    -34.02328        -0.000087     -0.000537      0.000244
     -0.34136     -8.64993    -39.15926        -0.000217      0.000294     -0.000595
      3.76988     -3.12267    -23.93364         0.001928      0.000622      0.001897
      3.31084     -9.59360    -29.09415         0.000268     -0.000256     -0.000122
      4.17410     -9.16037    -19.04844        -0.000265      0.000676     -0.006710
      3.95087     -9.27234    -14.16254        -0.002463     -0.000344      0.003881
      1.89753     -4.07398     -4.09266        -0.000468      0.000020      0.000857
      1.35249     -1.33966     -9.04443        -0.001019     -0.000514     -0.002518
      4.51003     -5.90240    -43.81724         0.000955     -0.000140      0.000202
      4.02619     -3.13067    -48.74318        -0.000087      0.000271     -0.000212
      2.75797     -6.85023    -34.00285        -0.000224     -0.000321      0.000020
      2.26176     -4.07257    -38.91450         0.000258     -0.000301     -0.000217
      1.16913     -7.69871    -24.17963         0.001882      0.000601      0.002128
      0.58597     -4.96220    -29.11604        -0.000623      0.000213     -0.000051
      1.45629     -4.52841    -19.06798        -0.000416      0.001046     -0.006847
      1.23147     -4.64070    -14.18152        -0.001617     -0.000271      0.002947
      4.62021     -8.70575     -4.07101         0.000610      0.000033      0.001013
      4.06950     -5.97160     -9.02628        -0.001374     -0.000661     -0.002636
 -----------------------------------------------------------------------------------
    total drift:                               -0.001397      0.006118     -0.005215
```

Step 5:

```
point 1
DAV:  15    -0.143421383391E+04   -0.69412E-06   -0.50762E-07  4410   0.362E-03
   1 F= -.14342138E+04 E0= -.14342138E+04  d E =0.000000E+00
  in kB      -0.29933    -0.67939    -5.03034     0.10331     0.03614     0.05945
  largest force 70.1 meV/Å
point 2
DAV:  13    -0.143422257065E+04   -0.41816E-06   -0.57865E-07  4410   0.477E-03
   1 F= -.14342226E+04 E0= -.14342226E+04  d E =0.000000E+00
  in kB       0.06857    -0.10610    -4.43065     0.07936     0.07301     0.14021
  largest force 40.6 meV/Å
point 3
DAV:  10    -0.143422482740E+04    0.63072E-07   -0.33432E-06  6285   0.858E-03
   1 F= -.14342248E+04 E0= -.14342248E+04  d E =0.000000E+00
  in kB       0.00669    -0.21761    -4.63345     0.09452     0.05168     0.09261
  largest force 5.4 meV/Å
point 4
DAV:   9    -0.143422551957E+04   -0.87144E-07   -0.27067E-06  6015   0.924E-03
   1 F= -.14342255E+04 E0= -.14342255E+04  d E =0.000000E+00
  in kB      -0.01503    -0.23951    -4.63224     0.09374     0.05073     0.09362
  largest force 3.1 meV/Å
point 5
DAV:  12    -0.143423007396E+04   -0.10249E-05   -0.51520E-06  5805   0.747E-03
   1 F= -.14342301E+04 E0= -.14342301E+04  d E =0.000000E+00
  in kB      -0.11117    -0.31880    -4.56930     0.07057     0.03249     0.09890
  largest force 33.3 meV/Å
point 6
DAV:  18    -0.143423879049E+04   -0.10050E-05   -0.12042E-07  4410   0.196E-03
   1 F= -.14342388E+04 E0= -.14342388E+04  d E =0.000000E+00
  in kB      -0.16832    -0.33714    -4.42288     0.03733     0.01974     0.11025
  largest force 31.6 meV/Å
point 7
DAV:  18    -0.143425161088E+04   -0.98992E-06   -0.11679E-07  4410   0.176E-03
   1 F= -.14342516E+04 E0= -.14342516E+04  d E =0.000000E+00
  in kB      -0.14706    -0.27581    -4.23838     0.01594     0.02244     0.13344
  largest force 17.8 meV/Å
point 8
DAV:  18    -0.143426934628E+04    0.79439E-06   -0.41555E-07  4410   0.354E-03
   1 F= -.14342693E+04 E0= -.14342693E+04  d E =0.000000E+00
  in kB      -0.10023    -0.22781    -4.06852     0.03311     0.03239     0.13422
  largest force 21.9 meV/Å
point 9
DAV:  14    -0.143429031859E+04   -0.98744E-06   -0.36908E-07  4410   0.433E-03
   1 F= -.14342903E+04 E0= -.14342903E+04  d E =0.000000E+00
  in kB      -0.09305    -0.21760    -3.87041    -0.00152     0.04923     0.15293
  largest force 26.7 meV/Å
point 10
DAV:  15    -0.143431540917E+04   -0.92879E-06   -0.31916E-07  4410   0.397E-03
   1 F= -.14343154E+04 E0= -.14343154E+04  d E =0.000000E+00
  in kB      -0.07637    -0.18566    -3.66581    -0.00288     0.06882     0.18413
  largest force 34.9 meV/Å
point 11
DAV:  15    -0.143434516800E+04   -0.86996E-06   -0.36646E-07  4410   0.379E-03
   1 F= -.14343452E+04 E0= -.14343452E+04  d E =0.000000E+00
  in kB      -0.06234    -0.14349    -3.49685     0.03757     0.11271     0.23221
  largest force 42.8 meV/Å
point 12
DAV:  13    -0.143437825249E+04   -0.10384E-05   -0.46378E-07  4410   0.384E-03
   1 F= -.14343783E+04 E0= -.14343783E+04  d E =0.000000E+00
  in kB      -0.04455    -0.18936    -3.20382     0.06699     0.10209     0.23887
  largest force 51.2 meV/Å
point 13
DAV:  13    -0.143441527755E+04   -0.11594E-05   -0.43312E-07  4410   0.428E-03
   1 F= -.14344153E+04 E0= -.14344153E+04  d E =0.000000E+00
  in kB      -0.04142    -0.22626    -2.84559     0.04259     0.07880     0.22537
  largest force 55.5 meV/Å
point 14
DAV:  13    -0.143445181467E+04   -0.69808E-06   -0.39086E-07  4410   0.401E-03
   1 F= -.14344518E+04 E0= -.14344518E+04  d E =0.000000E+00
  in kB      -0.07643    -0.21878    -2.52822     0.04385     0.09161     0.22414
  largest force 52.4 meV/Å
point 15
DAV:  12    -0.143448701532E+04   -0.89950E-06   -0.31192E-06  5385   0.582E-03
   1 F= -.14344870E+04 E0= -.14344870E+04  d E =0.000000E+00
  in kB      -0.07724    -0.25914    -2.13804     0.02848     0.10409     0.22817
  largest force 49.6 meV/Å
point 16
DAV:  13    -0.143451940622E+04   -0.74493E-06   -0.19877E-06  5460   0.413E-03
   1 F= -.14345194E+04 E0= -.14345194E+04  d E =0.000000E+00
  in kB      -0.06606    -0.25818    -1.75980     0.04467     0.09686     0.19050
  largest force 50.3 meV/Å
point 17
DAV:  14    -0.143451940513E+04   -0.48272E-07   -0.63291E-07  5205   0.410E-03
   1 F= -.14345194E+04 E0= -.14345194E+04  d E =0.000000E+00
  in kB      -0.06775    -0.26014    -1.76182     0.04488     0.09611     0.18876
  largest force 50.8 meV/Å
point 18
DAV:  11    -0.143454793274E+04   -0.90932E-06   -0.67021E-06  6675   0.751E-03
   1 F= -.14345479E+04 E0= -.14345479E+04  d E =0.000000E+00
  in kB      -0.15526    -0.18248    -1.51134    -0.02109     0.20172     0.27317
  largest force 25.8 meV/Å
point 19
DAV:  16    -0.143457508820E+04    0.48018E-06   -0.21322E-07  4410   0.265E-03
   1 F= -.14345751E+04 E0= -.14345751E+04  d E =0.000000E+00
  in kB      -0.16837    -0.23986    -1.23854    -0.05594     0.22750     0.29009
  largest force 20.4 meV/Å
```

The last point's cell, positions and forces are:

```
  volume of cell :     2312.59
      direct lattice vectors                 reciprocal lattice vectors
     5.236000693 -0.100094232  1.176373205     0.199885882  0.009463171 -0.038810310
     0.202665079 -9.112183054 -1.178044129    -0.005399037 -0.111740864  0.014523236
    -9.711164553 -6.228845118-51.534484336     0.004686196  0.002770337 -0.020622394

 POSITION                                       TOTAL-FORCE (eV/Angst)
 -----------------------------------------------------------------------------------
     -1.49927     -9.30242    -17.72751        -0.002354     -0.004780     -0.001793
     -1.62881     -3.23369    -16.94048         0.001464      0.003241     -0.000938
      1.01680     -4.79616    -16.54896        -0.002357     -0.005106     -0.001835
      1.08971     -7.84000    -16.94232         0.001692      0.003916     -0.000831
     -5.90466     -6.03125    -44.95367        -0.002301     -0.000786      0.004342
     -7.16056    -12.97942    -50.96618        -0.000139      0.000049      0.001506
     -5.92235     -5.87563    -35.29640         0.001839     -0.000202     -0.004424
     -7.10175    -12.78899    -41.30244         0.000727      0.001364     -0.002214
     -0.25325     -5.77798    -24.43987        -0.003811     -0.006159     -0.012166
     -1.72652    -12.71196    -30.49232         0.002259      0.001603      0.000714
      1.65867    -10.56411    -19.66275         0.017627      0.010021      0.002627
      0.44868     -2.07107    -13.83271        -0.016095     -0.009954     -0.001138
      1.15468     -4.47448     -4.22279        -0.001378     -0.000633      0.000191
     -0.40823     -2.26252     -9.07291         0.000694      0.005963      0.013780
     -8.41227    -10.53634    -46.12511        -0.001976     -0.001336      0.003660
     -4.63447     -8.47600    -49.78347         0.000237      0.001285      0.001199
     -3.19778    -10.48621    -35.29264         0.002186      0.001658     -0.004043
     -4.58751     -8.28298    -40.11693         0.002348      0.000726     -0.003250
     -2.77546    -10.28343    -25.62261        -0.002636     -0.006071     -0.011042
     -4.45800     -8.10068    -30.49435         0.001939     -0.000774     -0.000142
     -1.06140     -5.95757    -19.66139         0.017589      0.009891      0.003106
     -2.06807     -6.57781    -15.00993        -0.016341     -0.009930     -0.001912
      3.88715     -9.08249     -4.22180        -0.001503      0.000385      0.000335
      2.31430     -6.86766     -9.07656         0.000290      0.005629      0.014266
 -----------------------------------------------------------------------------------
    total drift:                               -0.002190     -0.005143      0.001870
```

The table follows the longest of each kind of bond that the unstrained crystal has, which are the contacts within 1.2 times an atom's nearest distance and under 1 Å longer than the sum of the covalent radii. Together, the steps are:

| strain (%) | stress (GPa) | energy (meV/atom) | volume (Å³/atom) | space group | longest Fr–Hg (Å) | longest Hg–Hg (Å) |
| --- | --- | --- | --- | --- | --- | --- |
| 0.00 | 0.006 | 0.00 | 92.977 | P1 | 3.929 | 3.127 |
| 2.99 | 0.114 | 1.16 | 94.937 | P1 | 3.936 | 3.113 |
| 6.08 | 0.225 | 4.09 | 97.165 | P1 | 3.942 | 3.103 |
| 9.26 | 0.329 | 9.12 | 99.628 | P1 | 3.955 | 3.096 |
| 12.61 | 0.378 | 15.57 | 101.509 | P1 | 3.966 | 3.090 |
| 18.07 | 0.106 | 8.82 | 96.358 | P1 | 3.946 | 3.099 |

In the relaxed steps the other five stresses stay within 0.029 GPa of the unstrained cell's. The first step's rise in stress over its strain is 3.6 GPa, where the elastic tensor, calculated separately, gives 3.7 for a very small one. The work of a step is the mean of stress times volume at its two ends, times its logarithmic strain, summed over the components. Up to step 4 that comes to 15.1 meV per atom, against a rise in energy of 15.6.

The highest stress is 0.38 GPa, at step 4, so the peak lies at a strain between 9.3 and 18.1%. If the curve bends downwards, no step rises by more than the one before it, so the peak is at most 2 × 0.329 − 0.225 = 0.43 GPa. The strength is then 0.38 to 0.43 GPa. At step 5 the bond that has stretched most in proportion, which need not be the longest, is Fr–Hg, from 3.89 Å at rest to 3.92.

### The pull along [0 1 0]

In Cartesian axes the pull is along (-0.01, 1.00, -0.01). Each step adds a strain of 3% to the last cell.

Step 1:

```
point 1
DAV:  13    -0.143474742455E+04   -0.10086E-05   -0.18266E-06  5670   0.433E-03
   1 F= -.14347474E+04 E0= -.14347474E+04  d E =0.000000E+00
  in kB       0.55800    -1.17187    -0.16775    -0.08174    -0.01519    -0.02660
  largest force 34.9 meV/Å
point 2
DAV:  12    -0.143475721506E+04   -0.33211E-07   -0.14395E-06  5145   0.423E-03
   1 F= -.14347572E+04 E0= -.14347572E+04  d E =0.000000E+00
  in kB      -0.21511    -1.42598    -0.23153    -0.03767    -0.01785     0.00493
  largest force 35.8 meV/Å
point 3
DAV:  10    -0.143475842990E+04    0.37206E-07   -0.54513E-06  7320   0.804E-03
   1 F= -.14347584E+04 E0= -.14347584E+04  d E =0.000000E+00
  in kB      -0.16219    -1.42816    -0.27178     0.00399     0.01048     0.01544
  largest force 12.5 meV/Å
point 4
DAV:  10    -0.143475856208E+04   -0.11709E-05   -0.10242E-06  4515   0.682E-03
   1 F= -.14347586E+04 E0= -.14347586E+04  d E =0.000000E+00
  in kB      -0.03858    -1.39011    -0.27860     0.03000     0.02695     0.01368
  largest force 6.9 meV/Å
point 5
DAV:  11    -0.143475884908E+04   -0.47439E-06   -0.62277E-07  4410   0.404E-03
   1 F= -.14347588E+04 E0= -.14347588E+04  d E =0.000000E+00
  in kB      -0.01946    -1.37437    -0.24316     0.06209     0.02128     0.00992
  largest force 4.3 meV/Å
```

The last point's cell, positions and forces are:

```
  volume of cell :     2254.31
      direct lattice vectors                 reciprocal lattice vectors
     5.330742909 -0.024763280 -0.068150931     0.187714308  0.001212316  0.009195719
     0.060263935 -9.572463048  0.031802321    -0.000505374 -0.104474713 -0.001568345
     2.161471557  0.653193383-44.208725826    -0.000289739 -0.000077025 -0.022635273

 POSITION                                       TOTAL-FORCE (eV/Angst)
 -----------------------------------------------------------------------------------
      2.18052     -7.39987    -14.70731         0.000413      0.003787     -0.000473
      2.14399     -0.99919    -14.72338        -0.000270     -0.004240     -0.000404
      4.81614     -2.62606    -14.75654        -0.000029      0.003843      0.000098
      4.83973     -5.79827    -14.74255        -0.000856     -0.003299     -0.000956
      4.76187      0.07307    -39.07064         0.000079      0.000014      0.000603
      4.63177     -6.45266    -43.46366         0.000171     -0.000505     -0.000371
      2.33888     -1.24241    -30.18378         0.000036      0.000642      0.000176
      2.24640     -7.75699    -34.57425        -0.000203     -0.000257     -0.000947
      5.03793     -2.47752    -21.38110        -0.000791      0.001029     -0.000891
      5.11099     -9.05312    -25.78651        -0.000075      0.000759      0.000496
      4.83412     -9.01083    -17.07825         0.000352      0.000722      0.001622
      4.88686     -8.98583    -12.39044        -0.000179     -0.001176      0.000190
      2.29008     -4.10483     -3.66883         0.000900     -0.000888     -0.000502
      2.16844     -1.10954     -8.10748         0.000429     -0.000700      0.000248
      2.11862     -4.70208    -39.02129         0.000054      0.000452      0.000642
      7.27628     -1.67810    -43.51269         0.000719     -0.000603     -0.000397
      5.02547     -6.04030    -30.20184        -0.000491      0.000422      0.000407
      4.89015     -2.98310    -34.62609        -0.000108     -0.000291     -0.000902
      2.39504     -7.25052    -21.32765        -0.000913      0.000306     -0.001154
      2.41153     -4.25500    -25.76789        -0.000466      0.000692      0.000305
      2.13958     -4.21089    -17.06092         0.000247      0.000386      0.002600
      2.19114     -4.18943    -12.37219        -0.000148      0.000225      0.000113
      4.97967     -8.90476     -3.68851         0.000733     -0.000676     -0.000397
      4.85678     -5.90800     -8.12126         0.000397     -0.000645     -0.000106
 -----------------------------------------------------------------------------------
    total drift:                               -0.008521      0.001056      0.002153
```

Step 2:

```
point 1
DAV:  13    -0.143466264283E+04   -0.56346E-06   -0.96972E-07  5715   0.314E-03
   1 F= -.14346626E+04 E0= -.14346626E+04  d E =0.000000E+00
  in kB       0.02548    -2.29140    -0.12999     0.01822     0.11172    -0.02114
  largest force 105.9 meV/Å
point 2
DAV:  12    -0.143467911697E+04   -0.80430E-06   -0.27207E-06  5865   0.817E-03
   1 F= -.14346791E+04 E0= -.14346791E+04  d E =0.000000E+00
  in kB      -0.05278    -2.31359    -0.08478     0.12124     0.05806     0.00366
  largest force 43.7 meV/Å
point 3
DAV:  14    -0.143468254914E+04   -0.30037E-06   -0.68505E-07  4485   0.371E-03
   1 F= -.14346825E+04 E0= -.14346825E+04  d E =0.000000E+00
  in kB      -0.07645    -2.32295    -0.18349     0.13772     0.01992     0.01731
  largest force 23.6 meV/Å
point 4
DAV:  18    -0.143468450375E+04   -0.26619E-06   -0.89985E-06  7455   0.974E-03
   1 F= -.14346845E+04 E0= -.14346845E+04  d E =0.000000E+00
  in kB      -0.12476    -2.40526    -0.37483     0.12831    -0.00358     0.01582
  largest force 44.2 meV/Å
point 5
DAV:  14    -0.143466782998E+04    0.41418E-06   -0.17455E-06  4815   0.105E-02
   1 F= -.14346678E+04 E0= -.14346678E+04  d E =0.000000E+00
  in kB      -0.14493    -2.40066    -0.58429     0.08598    -0.02155    -0.00040
  largest force 96.2 meV/Å
point 6
DAV:  14    -0.143468447085E+04    0.65911E-06   -0.15805E-06  4770   0.882E-03
   1 F= -.14346845E+04 E0= -.14346845E+04  d E =0.000000E+00
  in kB      -0.07073    -2.36977    -0.31681     0.09402     0.00757     0.00279
  largest force 33.3 meV/Å
point 7
DAV:  11    -0.143468549086E+04   -0.28000E-06   -0.28406E-06  6180   0.729E-03
   1 F= -.14346855E+04 E0= -.14346855E+04  d E =0.000000E+00
  in kB      -0.07620    -2.37570    -0.27311     0.08046     0.00419    -0.00175
  largest force 19.9 meV/Å
point 8
DAV:  11    -0.143468629647E+04   -0.19004E-06   -0.41712E-06  6885   0.780E-03
   1 F= -.14346863E+04 E0= -.14346863E+04  d E =0.000000E+00
  in kB      -0.05675    -2.34991    -0.22019     0.07049     0.01262     0.00009
  largest force 7.5 meV/Å
point 9
DAV:  12    -0.143468650702E+04   -0.47243E-07   -0.71545E-07  4410   0.414E-03
   1 F= -.14346865E+04 E0= -.14346865E+04  d E =0.000000E+00
  in kB      -0.07581    -2.35323    -0.21181     0.05725     0.03376     0.00462
  largest force 7.6 meV/Å
```

The last point's cell, positions and forces are:

```
  volume of cell :     2278.32
      direct lattice vectors                 reciprocal lattice vectors
     5.277400679 -0.040446191 -0.068737400     0.189621010  0.001643181  0.009304769
     0.086718865 -9.860383150 -0.025935733    -0.000790252 -0.101420269 -0.000995289
     2.146303328  0.413228705-43.812286162    -0.000297030  0.000057460 -0.022838657

 POSITION                                       TOTAL-FORCE (eV/Angst)
 -----------------------------------------------------------------------------------
      2.12080     -7.71564    -14.62141         0.000650     -0.005389      0.004240
      2.06871     -1.14214    -14.58382        -0.000467      0.006264     -0.004222
      4.71766     -2.81008    -14.62735        -0.001807     -0.001330     -0.002147
      4.75013     -6.08888    -14.64894        -0.000792      0.002315      0.003537
      4.78581     -0.17813    -38.72781        -0.000304     -0.000157      0.000092
      4.57367     -7.03722    -43.11952         0.000226     -0.000400     -0.000393
      2.50964     -1.32456    -29.93066        -0.001382      0.000260     -0.000551
      2.40396     -8.15279    -34.32463        -0.000766     -0.000318     -0.000084
      5.03814     -2.43326    -21.20030         0.000459     -0.000401      0.000491
      5.21376     -9.27907    -25.61708        -0.000548      0.000584     -0.000175
      4.74954     -9.37376    -16.97165         0.000701     -0.003363     -0.000637
      4.80353     -9.38361    -12.32933         0.001695      0.003454     -0.000645
      2.16329     -4.46295     -3.66312         0.000472     -0.000755     -0.000271
      1.99089     -1.43423     -8.04303         0.000166     -0.000825     -0.000168
      2.18666     -5.08909    -38.70661        -0.000324      0.000168      0.000175
      7.17753     -2.12736    -43.14054         0.000131     -0.000198     -0.000343
      5.17886     -6.27446    -29.97770        -0.001212      0.000323     -0.000083
      5.00767     -3.24299    -34.34702        -0.000768     -0.000246     -0.000121
      2.44239     -7.34451    -21.18149         0.000062     -0.000176      0.001074
      2.52044     -4.32739    -25.56786        -0.000554      0.000651     -0.000414
      2.06946     -4.42304    -16.92552         0.000412      0.003484     -0.003035
      2.11913     -4.43289    -12.28302         0.002700     -0.003806      0.002833
      4.83759     -9.41395     -3.71104         0.000689     -0.000234      0.000197
      4.66603     -6.38632     -8.09200         0.000561      0.000094      0.000651
 -----------------------------------------------------------------------------------
    total drift:                                0.000959     -0.001339      0.002918
```

Step 3:

```
point 1
DAV:  14    -0.143456697160E+04   -0.72843E-06   -0.20950E-06  5460   0.402E-03
   1 F= -.14345670E+04 E0= -.14345670E+04  d E =0.000000E+00
  in kB      -0.73414    -3.50922    -0.83094     0.03763     0.09780     0.01348
  largest force 29.1 meV/Å
point 2
DAV:  12    -0.143457001088E+04   -0.90949E-06   -0.18210E-06  5445   0.704E-03
   1 F= -.14345700E+04 E0= -.14345700E+04  d E =0.000000E+00
  in kB       0.15243    -2.83628    -0.05816    -0.02540     0.01022    -0.00225
  largest force 74.6 meV/Å
point 3
DAV:  12    -0.143457419433E+04   -0.10461E-05   -0.24290E-06  5925   0.669E-03
   1 F= -.14345742E+04 E0= -.14345742E+04  d E =0.000000E+00
  in kB       0.04704    -3.07713     0.02009     0.08014    -0.00328     0.00437
  largest force 37.1 meV/Å
point 4
DAV:  10    -0.143457594434E+04   -0.57387E-06   -0.55975E-06  6975   0.814E-03
   1 F= -.14345759E+04 E0= -.14345759E+04  d E =0.000000E+00
  in kB      -0.17266    -3.19767    -0.38356     0.11494     0.04437     0.03032
  largest force 16.3 meV/Å
point 5
DAV:  11    -0.143457747072E+04   -0.27665E-06   -0.68675E-07  4425   0.513E-03
   1 F= -.14345775E+04 E0= -.14345775E+04  d E =0.000000E+00
  in kB      -0.09430    -3.11478    -0.26955     0.04642     0.04135     0.01173
  largest force 12.9 meV/Å
point 6
DAV:  12    -0.143457733603E+04    0.12992E-06   -0.63427E-07  4410   0.444E-03
   1 F= -.14345773E+04 E0= -.14345773E+04  d E =0.000000E+00
  in kB      -0.02023    -3.05620    -0.13579     0.05117     0.02002     0.00427
  largest force 19.8 meV/Å
point 7
DAV:  11    -0.143457777643E+04   -0.33553E-07   -0.70072E-07  4410   0.531E-03
   1 F= -.14345778E+04 E0= -.14345778E+04  d E =0.000000E+00
  in kB      -0.07190    -3.10528    -0.23356     0.06809     0.03396     0.01158
  largest force 2.5 meV/Å
point 8
DAV:  13    -0.143457777488E+04   -0.10723E-05   -0.13007E-06  5475   0.442E-03
   1 F= -.14345778E+04 E0= -.14345778E+04  d E =0.000000E+00
  in kB      -0.06941    -3.10626    -0.22750     0.06848     0.03548     0.01164
  largest force 2.7 meV/Å
point 9
DAV:  10    -0.143457787754E+04   -0.33554E-06   -0.92201E-07  4425   0.568E-03
   1 F= -.14345779E+04 E0= -.14345779E+04  d E =0.000000E+00
  in kB      -0.07137    -3.09660    -0.23210     0.06844     0.03280     0.01127
  largest force 6.9 meV/Å
point 10
DAV:   8    -0.143457815403E+04   -0.28670E-06   -0.81530E-06  7845   0.103E-02
   1 F= -.14345782E+04 E0= -.14345782E+04  d E =0.000000E+00
  in kB      -0.09219    -3.10904    -0.25178     0.06527     0.04024     0.01101
  largest force 15.7 meV/Å
```

The last point's cell, positions and forces are:

```
  volume of cell :     2298.81
      direct lattice vectors                 reciprocal lattice vectors
     5.227923833 -0.048247353 -0.067856493     0.191418996  0.001792534  0.009394032
     0.098066682-10.156881624 -0.060173333    -0.000917355 -0.098460308 -0.000669231
     2.123499800  0.274675011-43.322244493    -0.000298549  0.000133951 -0.023096614

 POSITION                                       TOTAL-FORCE (eV/Angst)
 -----------------------------------------------------------------------------------
      2.13147     -7.98178    -14.48084        -0.012159     -0.003513     -0.002792
      2.07265     -1.23225    -14.43367        -0.014851     -0.004802     -0.001972
      4.69518     -2.92502    -14.48254        -0.007733      0.003661     -0.002388
      4.73477     -6.33021    -14.49929        -0.012173     -0.004539     -0.002181
      4.73137     -0.34229    -38.28991         0.001431     -0.000429      0.000119
      4.54506     -7.42183    -42.65717         0.002788     -0.000933      0.000678
      2.44356     -1.44593    -29.60669         0.000705      0.001616      0.000456
      2.36547     -8.50642    -33.97290         0.001104      0.000828      0.000405
      4.99158     -2.50291    -20.96477         0.003198      0.002207      0.000169
      5.15490     -9.60630    -25.36551         0.001396      0.002653      0.000636
      4.73692     -9.69957    -16.82410         0.004186     -0.001270      0.002513
      4.79071     -9.71298    -12.21977         0.003555     -0.000375     -0.001982
      2.16121     -4.66070     -3.63614         0.003131     -0.001377      0.000529
      1.96356     -1.60883     -7.96682         0.002802     -0.001513      0.001030
      2.16684     -5.39686    -38.28595         0.001521     -0.000304      0.000159
      7.11093     -2.36700    -42.66116         0.002663     -0.001114      0.000637
      5.10253     -6.54883    -29.67059         0.000811      0.001746      0.000551
      4.93333     -3.45196    -33.97684         0.001003      0.000702      0.000372
      2.42656     -7.55776    -20.96162         0.003417      0.002235     -0.000298
      2.47867     -4.50334    -25.30077         0.001412      0.002788      0.000540
      2.07542     -4.60111    -16.76043         0.002516      0.003120      0.002325
      2.12722     -4.61313    -12.15569         0.003270      0.001426     -0.001232
      4.81266     -9.76328     -3.70019         0.003077     -0.001471      0.000616
      4.62421     -6.71172     -8.02902         0.002929     -0.001346      0.001110
 -----------------------------------------------------------------------------------
    total drift:                               -0.059009     -0.010469     -0.010441
```

Step 4:

```
point 1
DAV:  14    -0.143443108003E+04   -0.38589E-06   -0.11646E-06  5445   0.361E-03
   1 F= -.14344311E+04 E0= -.14344311E+04  d E =0.000000E+00
  in kB      -0.72683    -4.06196    -0.82696     0.07223     0.09329     0.02539
  largest force 35.8 meV/Å
point 2
DAV:  13    -0.143442775143E+04    0.71204E-06   -0.11422E-06  5100   0.518E-03
   1 F= -.14344278E+04 E0= -.14344278E+04  d E =0.000000E+00
  in kB       0.44379    -3.23614    -0.04167    -0.02470     0.11681     0.01175
  largest force 111.1 meV/Å
point 3
DAV:  14    -0.143443834540E+04   -0.27188E-06   -0.83728E-07  4425   0.505E-03
   1 F= -.14344383E+04 E0= -.14344383E+04  d E =0.000000E+00
  in kB      -0.38531    -3.87912    -0.53796     0.07853     0.09172     0.02210
  largest force 24.1 meV/Å
point 4
DAV:  12    -0.143444222994E+04    0.35058E-06   -0.75760E-07  4410   0.452E-03
   1 F= -.14344422E+04 E0= -.14344422E+04  d E =0.000000E+00
  in kB      -0.07194    -3.64752    -0.27228     0.05172     0.04082     0.01719
  largest force 20.4 meV/Å
point 5
DAV:  11    -0.143444284482E+04    0.22722E-06   -0.84961E-07  4410   0.502E-03
   1 F= -.14344428E+04 E0= -.14344428E+04  d E =0.000000E+00
  in kB      -0.01043    -3.59397    -0.16787     0.08262     0.03306     0.02432
  largest force 21.1 meV/Å
point 6
DAV:  10    -0.143444366648E+04    0.46314E-06   -0.10163E-06  5175   0.402E-03
   1 F= -.14344437E+04 E0= -.14344437E+04  d E =0.000000E+00
  in kB      -0.03193    -3.59079    -0.17673     0.07382     0.03132     0.02036
  largest force 8.5 meV/Å
point 7
DAV:  11    -0.143444426353E+04   -0.13727E-06   -0.14656E-06  4845   0.686E-03
   1 F= -.14344443E+04 E0= -.14344443E+04  d E =0.000000E+00
  in kB      -0.08312    -3.59561    -0.25946     0.08261     0.02933     0.01503
  largest force 9.5 meV/Å
point 8
DAV:  10    -0.143444482779E+04   -0.58335E-06   -0.11497E-06  5460   0.444E-03
   1 F= -.14344448E+04 E0= -.14344448E+04  d E =0.000000E+00
  in kB      -0.09032    -3.59510    -0.26990     0.06119     0.03458     0.00146
  largest force 6.7 meV/Å
point 9
DAV:  11    -0.143444525253E+04   -0.41567E-06   -0.11321E-06  4410   0.555E-03
   1 F= -.14344453E+04 E0= -.14344453E+04  d E =0.000000E+00
  in kB      -0.06752    -3.57454    -0.21456     0.05901     0.04208     0.00655
  largest force 5.8 meV/Å
```

The last point's cell, positions and forces are:

```
  volume of cell :     2316.44
      direct lattice vectors                 reciprocal lattice vectors
     5.180481589 -0.051593981 -0.053721563     0.193143308  0.001772517  0.009007560
     0.100315425-10.462389669 -0.092198834    -0.000955816 -0.095586357 -0.000370574
     1.992930915  0.145852930-42.761836151    -0.000240585  0.000203867 -0.023395855

 POSITION                                       TOTAL-FORCE (eV/Angst)
 -----------------------------------------------------------------------------------
      2.09769     -8.22375    -14.31689         0.003092      0.003911     -0.000513
      2.03842     -1.31302    -14.25336         0.001396     -0.004016      0.000386
      4.63853     -3.01958    -14.29815         0.001176      0.005675      0.000321
      4.67978     -6.57143    -14.32639        -0.000663     -0.001813     -0.000212
      4.56071     -0.52285    -37.79035        -0.000006     -0.000416      0.000634
      4.40688     -7.87380    -42.12935        -0.000100     -0.001296      0.001468
      2.28981     -1.51768    -29.22283        -0.000485      0.001681      0.001739
      2.22986     -8.85803    -33.55660        -0.000781      0.000197     -0.001375
      4.92616     -2.49538    -20.67618         0.000526     -0.000396     -0.000983
      5.01872     -9.84936    -25.04320        -0.000652      0.000397     -0.001410
      4.68912    -10.00712    -16.63723        -0.000780     -0.001055      0.000765
      4.73185    -10.04453    -12.07895        -0.000278     -0.001629     -0.000626
      2.15375     -4.95307     -3.60698        -0.000126     -0.000898     -0.000717
      1.91916     -1.83910     -7.87757        -0.000299      0.000236      0.000702
      2.02838     -5.72698    -37.80831        -0.000166     -0.001018     -0.000057
      6.93983     -2.66735    -42.10852         0.000085     -0.001673      0.000499
      4.93478     -6.77318    -29.29506        -0.000754      0.000639      0.001258
      4.76541     -3.65284    -33.53768        -0.000647      0.000166     -0.001297
      2.38975     -7.70447    -20.69524         0.000628      0.001156     -0.000842
      2.35447     -4.59296    -24.97174        -0.000258      0.001087     -0.000009
      2.04919     -4.75077    -16.56465        -0.000763     -0.000573      0.000478
      2.09236     -4.79026    -12.00639        -0.000035      0.000645     -0.000382
      4.77425    -10.20875     -3.67922         0.000136     -0.001426     -0.000926
      4.56355     -7.09667     -7.95138        -0.000247      0.000422      0.001100
 -----------------------------------------------------------------------------------
    total drift:                               -0.000069      0.005394     -0.000324
```

Step 5:

```
point 1
DAV:  14    -0.143427840295E+04   -0.77773E-06   -0.15005E-06  5325   0.436E-03
   1 F= -.14342784E+04 E0= -.14342784E+04  d E =0.000000E+00
  in kB      -0.76471    -4.44659    -0.75911     0.06313     0.14582     0.00357
  largest force 41.1 meV/Å
point 2
DAV:  14    -0.143428069122E+04   -0.86759E-06   -0.72391E-07  4455   0.443E-03
   1 F= -.14342807E+04 E0= -.14342807E+04  d E =0.000000E+00
  in kB       0.35635    -3.64979    -0.11275     0.08197     0.07445     0.01511
  largest force 89.1 meV/Å
point 3
DAV:  12    -0.143428937632E+04   -0.22300E-06   -0.34183E-06  7485   0.747E-03
   1 F= -.14342894E+04 E0= -.14342894E+04  d E =0.000000E+00
  in kB       0.06004    -3.95122    -0.04869     0.08522     0.03424     0.01849
  largest force 33.1 meV/Å
point 4
DAV:  10    -0.143429105209E+04    0.92419E-06   -0.44328E-06  7080   0.796E-03
   1 F= -.14342911E+04 E0= -.14342911E+04  d E =0.000000E+00
  in kB      -0.21531    -4.04800    -0.35333     0.05696     0.01696     0.01110
  largest force 12.2 meV/Å
point 5
DAV:  10    -0.143429172439E+04   -0.35195E-06   -0.73773E-07  4410   0.424E-03
   1 F= -.14342917E+04 E0= -.14342917E+04  d E =0.000000E+00
  in kB      -0.09022    -3.96765    -0.25574     0.07503     0.03107     0.01340
  largest force 5.2 meV/Å
point 6
DAV:  10    -0.143429187974E+04   -0.87376E-06   -0.65683E-07  4410   0.448E-03
   1 F= -.14342919E+04 E0= -.14342919E+04  d E =0.000000E+00
  in kB      -0.02639    -3.93787    -0.19203     0.06974     0.04214     0.01238
  largest force 4.0 meV/Å
point 7
DAV:  11    -0.143429214412E+04   -0.11085E-06   -0.95760E-07  4650   0.573E-03
   1 F= -.14342921E+04 E0= -.14342921E+04  d E =0.000000E+00
  in kB      -0.01821    -3.92263    -0.18358     0.07039     0.04067     0.01305
  largest force 5.0 meV/Å
point 8
DAV:  12    -0.143429259578E+04   -0.55230E-06   -0.35794E-06  6480   0.800E-03
   1 F= -.14342926E+04 E0= -.14342926E+04  d E =0.000000E+00
  in kB      -0.06759    -3.90739    -0.22677     0.08393     0.01824     0.01192
  largest force 9.4 meV/Å
point 9
DAV:  10    -0.143429253745E+04   -0.84859E-06   -0.24418E-06  5610   0.605E-03
   1 F= -.14342925E+04 E0= -.14342925E+04  d E =0.000000E+00
  in kB       0.10495    -3.76864    -0.01594     0.03783     0.02961     0.06570
  largest force 134.2 meV/Å
point 10
DAV:  13    -0.143429281698E+04   -0.54163E-06   -0.73250E-07  4455   0.503E-03
   1 F= -.14342928E+04 E0= -.14342928E+04  d E =0.000000E+00
  in kB      -0.10263    -3.92994    -0.25463     0.07597     0.03592     0.01004
  largest force 2.9 meV/Å
```

The last point's cell, positions and forces are:

```
  volume of cell :     2336.79
      direct lattice vectors                 reciprocal lattice vectors
     5.132041871 -0.056623754 -0.058769635     0.194980648  0.001797427  0.009308780
     0.106098474-10.777587026 -0.141288008    -0.001023179 -0.092795992  0.000058873
     2.018803281 -0.049081022-42.276148942    -0.000267630  0.000307628 -0.023667137

 POSITION                                       TOTAL-FORCE (eV/Angst)
 -----------------------------------------------------------------------------------
      2.12468     -8.51031    -14.20010        -0.001359      0.000299      0.001233
      2.06312     -1.44553    -14.10904         0.000275     -0.000169      0.001539
      4.63781     -3.14663    -14.15849        -0.001128     -0.002054      0.001752
      4.68116     -6.86363    -14.20838         0.000647     -0.001414      0.000974
      4.52379     -0.74866    -37.36258        -0.000159     -0.000026     -0.000255
      4.40465     -8.39347    -41.68830         0.000039     -0.000667     -0.000288
      2.25939     -1.61553    -28.88771        -0.000142      0.000726     -0.000544
      2.23149     -9.25950    -33.21992        -0.000178      0.000432      0.000481
      4.96236     -2.52996    -20.44277         0.000850      0.000428     -0.001011
      4.98514    -10.16683    -24.79420         0.000061      0.000680     -0.000739
      4.68942    -10.36231    -16.51138         0.000607     -0.000840      0.002274
      4.73899    -10.43006    -11.99558        -0.000384      0.000377     -0.002273
      2.15788     -5.21270     -3.60201        -0.000244     -0.000586      0.000028
      1.85845     -2.07547     -7.81297        -0.000282      0.000975     -0.000006
      2.01981     -6.10847    -37.40455        -0.000081     -0.000243     -0.000333
      6.90346     -3.03169    -41.64663         0.000010     -0.000867     -0.000516
      4.88667     -7.03464    -28.98742        -0.000298      0.000951     -0.000658
      4.74078     -3.89942    -33.17809        -0.000188      0.000392      0.000600
      2.45754     -7.88895    -20.48311         0.000974      0.000223     -0.001248
      2.32870     -4.74897    -24.69457         0.000026      0.000732     -0.000694
      2.06955     -4.94445    -16.40908         0.000455     -0.001184      0.001281
      2.11791     -5.01350    -11.89619         0.001176      0.001421     -0.001994
      4.75032    -10.63020     -3.70147        -0.000234     -0.000204     -0.000206
      4.48430     -7.49174     -7.91516        -0.000443      0.000618      0.000602
 -----------------------------------------------------------------------------------
    total drift:                               -0.003962     -0.000531      0.003912
```

Step 6:

```
point 1
DAV:  13    -0.143410800784E+04   -0.10558E-05   -0.12775E-06  5385   0.450E-03
   1 F= -.14341080E+04 E0= -.14341080E+04  d E =0.000000E+00
  in kB      -0.75399    -4.85538    -0.76928     0.04468     0.11315     0.00546
  largest force 44.7 meV/Å
point 2
DAV:  12    -0.143411618395E+04    0.60185E-06   -0.16071E-06  5415   0.593E-03
   1 F= -.14341162E+04 E0= -.14341162E+04  d E =0.000000E+00
  in kB       0.17600    -4.14855    -0.22446     0.00385     0.10350     0.01877
  largest force 66.6 meV/Å
point 3
DAV:  11    -0.143412005297E+04   -0.83211E-06   -0.77961E-06  7395   0.132E-02
   1 F= -.14341201E+04 E0= -.14341201E+04  d E =0.000000E+00
  in kB       0.08748    -4.34702    -0.11181     0.03351     0.04548     0.02794
  largest force 28.4 meV/Å
point 4
DAV:  10    -0.143412164809E+04    0.83639E-06   -0.28050E-06  6075   0.612E-03
   1 F= -.14341216E+04 E0= -.14341216E+04  d E =0.000000E+00
  in kB      -0.16077    -4.41234    -0.28654     0.03628     0.02499     0.02365
  largest force 13.6 meV/Å
point 5
DAV:  11    -0.143412208404E+04   -0.51805E-07   -0.16419E-06  5070   0.750E-03
   1 F= -.14341221E+04 E0= -.14341221E+04  d E =0.000000E+00
  in kB      -0.11818    -4.35795    -0.28928     0.04105     0.04013     0.02143
  largest force 14.6 meV/Å
point 6
DAV:  11    -0.143412216959E+04    0.13570E-07   -0.69904E-07  4410   0.443E-03
   1 F= -.14341222E+04 E0= -.14341222E+04  d E =0.000000E+00
  in kB       0.01405    -4.28130    -0.18988     0.05633     0.05693     0.01880
  largest force 16.1 meV/Å
point 7
DAV:  10    -0.143412247894E+04    0.41766E-06   -0.86980E-07  4410   0.480E-03
   1 F= -.14341225E+04 E0= -.14341225E+04  d E =0.000000E+00
  in kB      -0.00776    -4.29716    -0.19060     0.06084     0.04815     0.01943
  largest force 3.3 meV/Å
point 8
DAV:  10    -0.143412280338E+04    0.10478E-06   -0.97544E-07  4440   0.529E-03
   1 F= -.14341228E+04 E0= -.14341228E+04  d E =0.000000E+00
  in kB      -0.09019    -4.32974    -0.24303     0.07096     0.02980     0.01467
  largest force 6.8 meV/Å
```

The last point's cell, positions and forces are:

```
  volume of cell :     2352.67
      direct lattice vectors                 reciprocal lattice vectors
     5.093571984 -0.073841336 -0.038792174     0.196425336  0.002294342  0.008691689
     0.137760150-11.102147474 -0.182641392    -0.001302876 -0.090095830  0.000425483
     1.844635460 -0.223267867-41.628372535    -0.000177326  0.000393151 -0.024032044

 POSITION                                       TOTAL-FORCE (eV/Angst)
 -----------------------------------------------------------------------------------
      2.08956     -8.80269    -14.00949        -0.000290      0.006741     -0.000060
      2.01248     -1.58251    -13.88836        -0.002221     -0.001344      0.001219
      4.56672     -3.28390    -13.93595         0.001016      0.000551     -0.000662
      4.62776     -7.16982    -14.00052        -0.001066     -0.005052      0.001602
      4.33076     -0.94914    -36.79036        -0.000106     -0.000158      0.000260
      4.23250     -8.85253    -41.09320        -0.000026     -0.000458     -0.000041
      2.13360     -1.75488    -28.43585         0.000110      0.000353      0.000267
      2.11106     -9.66235    -32.74276        -0.000141      0.000145     -0.000263
      4.89399     -2.61448    -20.09463         0.001514      0.000277     -0.000875
      4.88439    -10.53367    -24.41836         0.000227     -0.000019     -0.000097
      4.64914    -10.74231    -16.28735         0.001139     -0.000454      0.000165
      4.68458    -10.81805    -11.83015         0.000012     -0.000252     -0.000191
      2.14090     -5.43412     -3.58673         0.000095     -0.000635     -0.000624
      1.79047     -2.25350     -7.72613        -0.001403     -0.000026      0.000166
      1.86376     -6.46245    -36.86276        -0.000007     -0.000057      0.000229
      6.69168     -3.33787    -41.02168        -0.000014     -0.000147      0.000198
      4.75783     -7.34486    -28.54798        -0.000017      0.000345      0.000387
      4.58768     -4.14820    -32.66934        -0.000049      0.000140     -0.000448
      2.42876     -8.12778    -20.16504         0.001818      0.000046     -0.000860
      2.22223     -4.94698    -24.30772         0.000031      0.000261     -0.000139
      2.03249     -5.15290    -16.17634         0.000943      0.000035      0.000936
      2.06973     -5.23087    -11.71936        -0.000389     -0.000060     -0.000954
      4.72481    -11.02336     -3.69761         0.000047     -0.000347     -0.000340
      4.41387     -7.84232     -7.83601        -0.001223      0.000112      0.000125
 -----------------------------------------------------------------------------------
    total drift:                               -0.002757      0.003172      0.000645
```

The table follows the longest of each kind of bond that the unstrained crystal has, which are the contacts within 1.2 times an atom's nearest distance and under 1 Å longer than the sum of the covalent radii. Together, the steps are:

| strain (%) | stress (GPa) | energy (meV/atom) | volume (Å³/atom) | space group | longest Fr–Hg (Å) | longest Hg–Hg (Å) |
| --- | --- | --- | --- | --- | --- | --- |
| 0.00 | 0.007 | 0.00 | 92.977 | P1 | 3.929 | 3.127 |
| 2.99 | 0.120 | 1.17 | 93.929 | P1 | 3.972 | 3.172 |
| 6.09 | 0.218 | 4.18 | 94.930 | P1 | 4.031 | 3.287 |
| 9.27 | 0.294 | 8.70 | 95.784 | P1 | 4.094 | 3.408 |
| 12.56 | 0.340 | 14.23 | 96.518 | P1 | 4.143 | 3.552 |
| 15.94 | 0.376 | 20.58 | 97.366 | P1 | 4.199 | 3.718 |
| 19.43 | 0.416 | 27.67 | 98.028 | P1 | 4.245 | 3.887 |

In the relaxed steps the other five stresses stay within 0.005 GPa of the unstrained cell's. The first step's rise in stress over its strain is 3.8 GPa, where the elastic tensor, calculated separately, gives 3.7 for a very small one. The work of a step is the mean of stress times volume at its two ends, times its logarithmic strain, summed over the components. Up to step 6 that comes to 27.8 meV per atom, against a rise in energy of 27.7.

The stress was at its highest in the last relaxed step, and the steps ended there, so that stress, 0.42 GPa at a strain of 19.4%, is only a lower bound on this path's strength.

### The pull along [1 0 0]

In Cartesian axes the pull is along (1.00, 0.00, -0.01). Each step adds a strain of 3% to the last cell.

Step 1:

```
point 1
DAV:  13    -0.143475904888E+04   -0.14570E-06   -0.12162E-06  5790   0.349E-03
   1 F= -.14347590E+04 E0= -.14347590E+04  d E =0.000000E+00
  in kB      -1.28581     0.01607    -0.08982     0.05516    -0.24667     0.02575
  largest force 21.9 meV/Å
point 2
DAV:  13    -0.143476451740E+04   -0.45209E-06   -0.89948E-07  4515   0.571E-03
   1 F= -.14347645E+04 E0= -.14347645E+04  d E =0.000000E+00
  in kB      -1.40030    -0.52562    -0.36688     0.05925    -0.03195     0.02206
  largest force 15.6 meV/Å
point 3
DAV:  12    -0.143476749485E+04   -0.67716E-06   -0.11064E-06  5490   0.397E-03
   1 F= -.14347675E+04 E0= -.14347675E+04  d E =0.000000E+00
  in kB      -1.24151    -0.31407    -0.37799     0.04904     0.01096     0.01136
  largest force 14.4 meV/Å
point 4
DAV:  12    -0.143476922879E+04   -0.71026E-06   -0.11746E-06  5175   0.442E-03
   1 F= -.14347692E+04 E0= -.14347692E+04  d E =0.000000E+00
  in kB      -1.07009    -0.05857    -0.26398     0.06321     0.00662     0.02156
  largest force 12.7 meV/Å
point 5
DAV:  10    -0.143477086760E+04   -0.61423E-06   -0.96644E-07  4770   0.559E-03
   1 F= -.14347709E+04 E0= -.14347709E+04  d E =0.000000E+00
  in kB      -1.08915    -0.18219    -0.26166     0.02814    -0.00747    -0.00472
  largest force 8.0 meV/Å
point 6
DAV:  10    -0.143477114673E+04   -0.78417E-06   -0.12303E-06  5145   0.546E-03
   1 F= -.14347711E+04 E0= -.14347711E+04  d E =0.000000E+00
  in kB      -1.12245    -0.34209    -0.22639     0.05512     0.01989    -0.00099
  largest force 9.9 meV/Å
point 7
DAV:  11    -0.143477205045E+04   -0.56931E-07   -0.91829E-07  4410   0.423E-03
   1 F= -.14347721E+04 E0= -.14347721E+04  d E =0.000000E+00
  in kB      -1.06384    -0.30288    -0.21049     0.06868     0.04425     0.01119
  largest force 6.8 meV/Å
point 8
DAV:  11    -0.143477322239E+04   -0.56229E-06   -0.78403E-07  4635   0.446E-03
   1 F= -.14347732E+04 E0= -.14347732E+04  d E =0.000000E+00
  in kB      -0.94494    -0.17432    -0.19965     0.04375     0.05525     0.03249
  largest force 8.5 meV/Å
point 9
DAV:  11    -0.143477425445E+04   -0.95480E-06   -0.23454E-06  5835   0.668E-03
   1 F= -.14347743E+04 E0= -.14347743E+04  d E =0.000000E+00
  in kB      -0.85949    -0.12177    -0.17740     0.02642     0.04289     0.05217
  largest force 10.2 meV/Å
```

The last point's cell, positions and forces are:

```
  volume of cell :     2246.08
      direct lattice vectors                 reciprocal lattice vectors
     5.564783229 -0.005208436 -0.086046050     0.179853456  0.000952353  0.009768408
     0.035416430 -9.127591307  0.237799821    -0.000164412 -0.109662645 -0.003994890
     2.397518705  1.610187354-44.299488052    -0.000350225 -0.000590519 -0.022614043

 POSITION                                       TOTAL-FORCE (eV/Angst)
 -----------------------------------------------------------------------------------
      2.35475     -6.71397    -14.57936        -0.006056      0.002867      0.000195
      2.32738     -0.63804    -14.73259         0.009286     -0.003718      0.001993
      5.12020     -2.15361    -14.74174        -0.007460      0.004691      0.001246
      5.12717     -5.20376    -14.65555         0.008497     -0.005670      0.000306
      5.06039      0.96204    -39.14368         0.000377      0.000486      0.000108
      4.97560     -5.08426    -43.40166        -0.000209      0.003372     -0.001219
      2.44698     -0.57958    -30.22429        -0.001289     -0.003088      0.000746
      2.41023     -6.61703    -34.48472        -0.001272      0.002063      0.000309
      5.22334     -2.42647    -21.37190        -0.000360      0.002600     -0.001575
      5.22611      0.81874    -25.87848         0.000370      0.001172     -0.000270
      5.11324     -8.30256    -16.93520        -0.000993      0.001977     -0.000505
      5.17492     -8.18319    -12.22308         0.000196     -0.001525     -0.000625
      2.44630     -3.54435     -3.59725         0.000790     -0.004547     -0.000281
      2.37110     -0.34908     -8.09929        -0.000333      0.000386     -0.000197
      2.29308     -3.59851    -38.98394        -0.000013     -0.000315      0.000465
      7.74624     -0.51568    -43.56298        -0.000265     -0.001503      0.000202
      5.23925     -5.15272    -30.14437        -0.000765      0.001279      0.000116
      5.17815     -2.05066    -34.64850        -0.000736     -0.002241      0.001107
      2.46041     -6.98112    -21.21128        -0.001449     -0.001185     -0.001573
      2.45638     -3.73463    -25.71783         0.000306     -0.002832     -0.000706
      2.31300     -3.73445    -17.01079        -0.000644     -0.000427     -0.000494
      2.37347     -3.61809    -12.29865         0.001014      0.000720     -0.000433
      5.24105     -8.12575     -3.52150         0.001312      0.005480     -0.000919
      5.16837     -4.91537     -8.02526        -0.000304     -0.000041      0.002007
 -----------------------------------------------------------------------------------
    total drift:                                0.000184     -0.000821      0.001104
```

Step 2:

```
point 1
DAV:  14    -0.143471778874E+04   -0.68218E-06   -0.16970E-06  5205   0.482E-03
   1 F= -.14347178E+04 E0= -.14347178E+04  d E =0.000000E+00
  in kB      -1.85843    -0.36160    -0.00231     0.02340    -0.05420     0.12339
  largest force 38.9 meV/Å
point 2
DAV:  12    -0.143472517992E+04   -0.57996E-06   -0.12256E-06  5670   0.372E-03
   1 F= -.14347252E+04 E0= -.14347252E+04  d E =0.000000E+00
  in kB      -1.71162    -0.02554    -0.11223     0.02896    -0.08368     0.06265
  largest force 26.6 meV/Å
point 3
DAV:  12    -0.143472604481E+04   -0.10553E-05   -0.33675E-06  5415   0.691E-03
   1 F= -.14347260E+04 E0= -.14347260E+04  d E =0.000000E+00
  in kB      -1.77234    -0.11323    -0.21403     0.14063    -0.04011     0.04423
  largest force 32.7 meV/Å
point 4
DAV:  10    -0.143472874111E+04   -0.83171E-07   -0.67186E-06  7470   0.106E-02
   1 F= -.14347287E+04 E0= -.14347287E+04  d E =0.000000E+00
  in kB      -1.86974    -0.40217    -0.30043     0.02674     0.00557     0.02380
  largest force 6.9 meV/Å
point 5
DAV:  11    -0.143472986166E+04   -0.53655E-06   -0.74925E-07  4425   0.416E-03
   1 F= -.14347299E+04 E0= -.14347299E+04  d E =0.000000E+00
  in kB      -1.79973    -0.25346    -0.27811     0.05807    -0.00910     0.03767
  largest force 6.2 meV/Å
point 6
DAV:  11    -0.143473115649E+04   -0.46227E-06   -0.81754E-07  4515   0.477E-03
   1 F= -.14347312E+04 E0= -.14347312E+04  d E =0.000000E+00
  in kB      -1.72518    -0.14405    -0.26591     0.06815    -0.01368     0.03534
  largest force 4.5 meV/Å
point 7
DAV:  13    -0.143473367066E+04   -0.62714E-06   -0.11807E-06  5730   0.372E-03
   1 F= -.14347337E+04 E0= -.14347337E+04  d E =0.000000E+00
  in kB      -1.58276    -0.20019    -0.18762     0.10692    -0.00974     0.01926
  largest force 6.6 meV/Å
point 8
DAV:  13    -0.143473561958E+04   -0.52550E-06   -0.20646E-06  5280   0.464E-03
   1 F= -.14347356E+04 E0= -.14347356E+04  d E =0.000000E+00
  in kB      -1.47444    -0.20984    -0.26658     0.02405     0.00406     0.01462
  largest force 6.7 meV/Å
point 9
DAV:  22    -0.143473607793E+04    0.62201E-06   -0.10836E-05  6855   0.730E-03
   1 F= -.14347361E+04 E0= -.14347361E+04  d E =0.000000E+00
  in kB      -1.40928    -0.20904    -0.14228     0.04931     0.02203     0.03123
  largest force 5.3 meV/Å
```

The last point's cell, positions and forces are:

```
  volume of cell :     2256.20
      direct lattice vectors                 reciprocal lattice vectors
     5.731686858  0.005409958 -0.089202057     0.174622946  0.001038341  0.009973533
     0.024952923 -8.962928906  0.496235556    -0.000006104 -0.111968375 -0.007182943
     2.502711928  2.829823716-44.113680333    -0.000353173 -0.001261634 -0.022769673

 POSITION                                       TOTAL-FORCE (eV/Angst)
 -----------------------------------------------------------------------------------
      2.50689     -6.19411    -14.31182         0.001283      0.002031     -0.000113
      2.49332     -0.24090    -14.63194        -0.002947     -0.002951      0.001221
      5.36087     -1.71028    -14.60427         0.000183      0.001780     -0.000737
      5.37138     -4.71944    -14.42818        -0.002909     -0.003830      0.000994
      5.15179      2.19508    -38.97324         0.001846      0.002087      0.000551
      5.09862     -3.58661    -43.03872         0.002114      0.003776     -0.000582
      2.44949      0.14931    -30.04386        -0.001518     -0.000546      0.001142
      2.39565     -5.61734    -34.11696        -0.001075      0.003360     -0.000360
      5.33089     -2.36028    -21.16519         0.000990      0.000165     -0.000664
      5.32627      1.22388    -25.75551        -0.000855     -0.000596     -0.000361
      5.33928     -7.82091    -16.61046         0.001594      0.001047      0.000281
      5.41407     -7.57391    -11.92861         0.000379      0.002070     -0.000096
      2.56383     -3.02628     -3.50273         0.001287      0.000584      0.000966
      2.53798      0.45895     -8.08344        -0.000071     -0.001006      0.001266
      2.30198     -2.27876    -38.67573         0.000102     -0.004052     -0.000186
      7.95799      0.90536    -43.33331         0.000381     -0.001611     -0.001254
      5.32590     -4.32807    -29.83977        -0.001502     -0.001304      0.000926
      5.24960     -1.12538    -34.40841        -0.000601     -0.001378      0.000650
      2.47681     -6.83649    -20.87353         0.000847     -0.004716     -0.000852
      2.47131     -3.25558    -25.46085        -0.000889     -0.003081     -0.000909
      2.46050     -3.34127    -16.81219         0.000753      0.000160     -0.000470
      2.53594     -3.09349    -12.12916         0.001833     -0.000126     -0.001329
      5.44528     -7.50950     -3.29757        -0.000231      0.002937      0.000001
      5.41671     -4.03035     -7.87350        -0.000992      0.005199     -0.000085
 -----------------------------------------------------------------------------------
    total drift:                               -0.000883     -0.001988      0.001299
```

Step 3:

```
point 1
DAV:  13    -0.143466573079E+04   -0.10125E-05   -0.11385E-06  5370   0.375E-03
   1 F= -.14346657E+04 E0= -.14346657E+04  d E =0.000000E+00
  in kB      -2.51554    -0.65450    -0.28044     0.00416    -0.06353     0.14587
  largest force 25.9 meV/Å
point 2
DAV:  11    -0.143467164610E+04   -0.99764E-06   -0.27397E-06  5280   0.567E-03
   1 F= -.14346716E+04 E0= -.14346716E+04  d E =0.000000E+00
  in kB      -2.33863    -0.01665    -0.12539     0.09982    -0.07004     0.08510
  largest force 16.2 meV/Å
point 3
DAV:  10    -0.143467393210E+04   -0.54366E-06   -0.10369E-05  7350   0.105E-02
   1 F= -.14346739E+04 E0= -.14346739E+04  d E =0.000000E+00
  in kB      -2.33302    -0.10862    -0.17514     0.06030    -0.04366     0.01132
  largest force 18.8 meV/Å
point 4
DAV:  14    -0.143467485014E+04   -0.59332E-07   -0.56233E-07  4500   0.418E-03
   1 F= -.14346749E+04 E0= -.14346749E+04  d E =0.000000E+00
  in kB      -2.33009    -0.42014    -0.30607     0.03766    -0.00331    -0.07110
  largest force 35.7 meV/Å
point 5
DAV:  11    -0.143467847049E+04   -0.48407E-06   -0.19312E-06  5745   0.520E-03
   1 F= -.14346785E+04 E0= -.14346785E+04  d E =0.000000E+00
  in kB      -2.30492    -0.39336    -0.28794     0.03599     0.01788    -0.03421
  largest force 11.6 meV/Å
point 6
DAV:  12    -0.143468044777E+04   -0.40292E-06   -0.81187E-07  4740   0.422E-03
   1 F= -.14346804E+04 E0= -.14346804E+04  d E =0.000000E+00
  in kB      -2.20396    -0.16153    -0.17675     0.07640     0.02956     0.03712
  largest force 13.9 meV/Å
point 7
DAV:  11    -0.143468263315E+04   -0.41975E-06   -0.92340E-07  4755   0.475E-03
   1 F= -.14346826E+04 E0= -.14346826E+04  d E =0.000000E+00
  in kB      -2.14793    -0.14698    -0.18653     0.07424     0.00122     0.03861
  largest force 7.0 meV/Å
point 8
DAV:  13    -0.143468597420E+04   -0.25778E-06   -0.58257E-07  5295   0.396E-03
   1 F= -.14346860E+04 E0= -.14346860E+04  d E =0.000000E+00
  in kB      -2.08886    -0.25223    -0.13775     0.01854    -0.06577     0.03240
  largest force 6.5 meV/Å
point 9
DAV:  13    -0.143468941874E+04   -0.23716E-06   -0.58975E-07  5220   0.348E-03
   1 F= -.14346894E+04 E0= -.14346894E+04  d E =0.000000E+00
  in kB      -2.06060    -0.33665    -0.13276    -0.00061    -0.02057     0.01936
  largest force 11.4 meV/Å
point 10
DAV:  13    -0.143469207537E+04   -0.21131E-06   -0.48820E-07  5115   0.362E-03
   1 F= -.14346921E+04 E0= -.14346921E+04  d E =0.000000E+00
  in kB      -2.04882    -0.31598    -0.18647     0.02526    -0.01646     0.02032
  largest force 17.1 meV/Å
point 11
DAV:  11    -0.143469369267E+04   -0.11319E-05   -0.12460E-06  5520   0.430E-03
   1 F= -.14346937E+04 E0= -.14346937E+04  d E =0.000000E+00
  in kB      -2.04369    -0.25953    -0.22164     0.03339    -0.01004     0.03280
  largest force 16.1 meV/Å
point 12
DAV:  14    -0.143469451732E+04   -0.25359E-06   -0.67522E-07  5115   0.351E-03
   1 F= -.14346945E+04 E0= -.14346945E+04  d E =0.000000E+00
  in kB      -2.04248    -0.20371    -0.24993     0.06531     0.01160     0.03978
  largest force 6.6 meV/Å
```

The last point's cell, positions and forces are:

```
  volume of cell :     2272.10
      direct lattice vectors                 reciprocal lattice vectors
     5.903557065  0.005756814 -0.080042489     0.169520134  0.001800549  0.009771723
     0.035766694 -8.792845507  0.999698006    -0.000071042 -0.115267398 -0.013529969
     2.503848458  5.209705376-44.396780388    -0.000307226 -0.002598763 -0.022846432

 POSITION                                       TOTAL-FORCE (eV/Angst)
 -----------------------------------------------------------------------------------
      2.59216     -5.20002    -14.00937         0.005181     -0.001690     -0.001941
      2.56374      0.63032    -14.66900         0.004112      0.001826      0.002332
      5.53437     -0.80004    -14.54771        -0.002943     -0.001823     -0.001907
      5.54494     -3.76307    -14.20954        -0.006176      0.001292      0.001817
      5.25375      4.35425    -39.20080         0.000359     -0.002382     -0.000241
      5.27366     -0.90497    -42.97999        -0.001027     -0.000819     -0.000247
      2.33737      1.51634    -30.09506         0.001051     -0.000498     -0.000651
      2.34245     -3.75101    -33.87506         0.000249      0.002345     -0.000322
      5.41780     -2.29615    -20.96669         0.001792     -0.000616     -0.001701
      5.33563      1.93999    -25.81441         0.000899      0.001732     -0.000107
      5.47533      1.85184    -17.20633        -0.000620      0.000278      0.001855
      5.58924     -6.41479    -11.55095        -0.001719     -0.001131     -0.002252
      2.72512     -2.21533     -3.39805        -0.000129      0.000694      0.000760
      2.69850     -6.69076     -7.25394        -0.001352      0.002175      0.001017
      2.32077     -0.05457    -38.66187        -0.000397      0.002387     -0.000491
      8.20921      3.48865    -43.51933        -0.001429      0.002338     -0.000028
      5.30638     -2.87629    -29.64325         0.001879     -0.001214      0.000895
      5.27327      0.65720    -34.41668         0.001153     -0.002292      0.000608
      2.45460      2.10089    -21.42014        -0.000660     -0.002166     -0.001909
      2.40164     -2.45203    -25.27933         0.000753     -0.002635     -0.000504
      2.54672     -2.54704    -16.66767         0.000637      0.000586      0.001971
      2.62435     -2.02293    -12.01280         0.000295      0.000038     -0.001279
      5.69748     -6.60978     -2.93630        -0.001550      0.001114      0.000827
      5.63115     -2.28853     -7.79833        -0.000358      0.000463      0.001497
 -----------------------------------------------------------------------------------
    total drift:                               -0.000324     -0.000292      0.002308
```

Step 4:

```
point 1
DAV:  12    -0.143458788235E+04   -0.11158E-05   -0.47920E-06  5685   0.576E-03
   1 F= -.14345879E+04 E0= -.14345879E+04  d E =0.000000E+00
  in kB      -3.28371    -0.71764    -0.72239     0.04255     0.05093     0.04513
  largest force 19.4 meV/Å
point 2
DAV:  12    -0.143459253016E+04    0.22545E-07   -0.86145E-07  4680   0.548E-03
   1 F= -.14345925E+04 E0= -.14345925E+04  d E =0.000000E+00
  in kB      -2.96926     0.06549    -0.05440     0.06340     0.02277     0.05751
  largest force 19.3 meV/Å
point 3
DAV:  11    -0.143459508487E+04   -0.10371E-05   -0.71686E-07  4455   0.432E-03
   1 F= -.14345951E+04 E0= -.14345951E+04  d E =0.000000E+00
  in kB      -3.05745    -0.28421    -0.22645     0.06966     0.02849     0.04940
  largest force 5.1 meV/Å
point 4
DAV:   9    -0.143459541855E+04    0.15759E-06   -0.73105E-06  6675   0.920E-03
   1 F= -.14345954E+04 E0= -.14345954E+04  d E =0.000000E+00
  in kB      -3.06399    -0.29550    -0.25419     0.06401     0.03630     0.04351
  largest force 4.4 meV/Å
point 5
DAV:  10    -0.143459543979E+04   -0.64767E-07   -0.39371E-06  6630   0.800E-03
   1 F= -.14345954E+04 E0= -.14345954E+04  d E =0.000000E+00
  in kB      -3.05579    -0.23577    -0.27336     0.05840     0.01499     0.03722
  largest force 16.0 meV/Å
point 6
DAV:  11    -0.143459640328E+04   -0.40702E-06   -0.12531E-06  4695   0.705E-03
   1 F= -.14345964E+04 E0= -.14345964E+04  d E =0.000000E+00
  in kB      -3.02063    -0.12514    -0.23259     0.06892    -0.01297     0.03892
  largest force 8.8 meV/Å
point 7
DAV:   9    -0.143459706473E+04   -0.25777E-06   -0.42794E-06  6660   0.108E-02
   1 F= -.14345971E+04 E0= -.14345971E+04  d E =0.000000E+00
  in kB      -3.02783    -0.19660    -0.24159     0.06435    -0.00357     0.04433
  largest force 5.0 meV/Å
point 8
DAV:  10    -0.143459718937E+04   -0.45730E-06   -0.27958E-06  6675   0.579E-03
   1 F= -.14345972E+04 E0= -.14345972E+04  d E =0.000000E+00
  in kB      -3.01962    -0.32992    -0.19217     0.06474     0.02029     0.05150
  largest force 10.0 meV/Å
point 9
DAV:   9    -0.143459769470E+04   -0.55174E-07   -0.33450E-06  6240   0.845E-03
   1 F= -.14345977E+04 E0= -.14345977E+04  d E =0.000000E+00
  in kB      -3.02201    -0.29961    -0.21958     0.06542     0.00268     0.04611
  largest force 9.6 meV/Å
point 10
DAV:  12    -0.143459694617E+04   -0.97054E-07   -0.17119E-06  5100   0.609E-03
   1 F= -.14345969E+04 E0= -.14345969E+04  d E =0.000000E+00
  in kB      -3.02604    -0.22512    -0.29719     0.06431    -0.01319     0.03680
  largest force 21.9 meV/Å
point 11
DAV:  11    -0.143459786851E+04    0.86566E-06   -0.88860E-06  6885   0.114E-02
   1 F= -.14345979E+04 E0= -.14345979E+04  d E =0.000000E+00
  in kB      -3.02727    -0.25779    -0.24327     0.06064    -0.00122     0.04454
  largest force 9.2 meV/Å
```

The last point's cell, positions and forces are:

```
  volume of cell :     2303.65
      direct lattice vectors                 reciprocal lattice vectors
     6.080617966 -0.003387793 -0.077576157     0.164583634  0.001974739  0.009842094
     0.049512472 -8.756496283  0.928953697    -0.000229212 -0.115572779 -0.012919118
     2.561583254  4.893001709-43.817614676    -0.000296244 -0.002453693 -0.023113188

 POSITION                                       TOTAL-FORCE (eV/Angst)
 -----------------------------------------------------------------------------------
      2.64610     -5.28577    -13.86929         0.007748     -0.000890     -0.001206
      2.61186      0.52705    -14.47754         0.003698      0.000606      0.001044
      5.66665     -0.90982    -14.37238        -0.009197     -0.000178     -0.000404
      5.67230     -3.85324    -14.05230         0.005184      0.000192      0.000815
      5.40793      4.08582    -38.69537        -0.000324     -0.000774     -0.000532
      5.38997     -1.13424    -42.46095        -0.000401      0.002372      0.000252
      2.47903      1.25958    -29.71949         0.000153     -0.003500     -0.000667
      2.45686     -3.96813    -33.49464        -0.000017      0.000852      0.001246
      5.61150     -2.59294    -20.71525        -0.000562     -0.001335      0.000007
      5.55849      1.66565    -25.48578        -0.000209     -0.001631      0.001525
      5.61210      1.75501    -16.99581        -0.000982      0.000338     -0.000097
      5.73323     -6.51839    -11.43041        -0.001151     -0.000385     -0.000363
      2.76489     -2.14078     -3.36628        -0.000883      0.003170     -0.001376
      2.74550     -6.57729     -7.22267        -0.001022      0.000734      0.000772
      2.39257     -0.29059    -38.18943        -0.000004     -0.000585     -0.000853
      8.40600      3.24238    -42.96271        -0.000577      0.002498      0.000255
      5.54274     -3.12228    -29.29914         0.000042     -0.002970     -0.001093
      5.47315      0.40986    -33.99267         0.000196      0.000481      0.000909
      2.54800      1.78617    -21.13197        -0.000061     -0.000707     -0.000806
      2.54118     -2.71027    -24.98978        -0.000171     -0.002277      0.001362
      2.59539     -2.62094    -16.49366         0.000549      0.000171     -0.000106
      2.66806     -2.13871    -11.85580        -0.000005     -0.000105     -0.000198
      5.82901     -6.52025     -2.94541        -0.000925      0.002845     -0.001000
      5.76233     -2.20117     -7.72119        -0.001079      0.001075      0.000512
 -----------------------------------------------------------------------------------
    total drift:                                0.004220      0.000744      0.002601
```

Step 5:

```
point 1
DAV:  22    -0.143445252411E+04   -0.44729E-06   -0.79757E-06  6690   0.542E-03
   1 F= -.14344525E+04 E0= -.14344525E+04  d E =0.000000E+00
  in kB      -3.97900    -0.79154    -0.78172     0.06630     0.02445     0.08927
  largest force 18.5 meV/Å
point 2
DAV:  12    -0.143446135611E+04    0.26003E-06   -0.17473E-06  5055   0.689E-03
   1 F= -.14344614E+04 E0= -.14344614E+04  d E =0.000000E+00
  in kB      -3.68774    -0.32656    -0.34067     0.07213     0.01871     0.04030
  largest force 17.2 meV/Å
point 3
DAV:  11    -0.143446343550E+04   -0.21420E-06   -0.90424E-07  4455   0.540E-03
   1 F= -.14344634E+04 E0= -.14344634E+04  d E =0.000000E+00
  in kB      -3.64200    -0.21338    -0.21844     0.07186     0.06385     0.04267
  largest force 8.6 meV/Å
point 4
DAV:  10    -0.143446453002E+04   -0.11119E-06   -0.25541E-06  6165   0.490E-03
   1 F= -.14344645E+04 E0= -.14344645E+04  d E =0.000000E+00
  in kB      -3.61704    -0.21597    -0.18963     0.06963     0.07673     0.04675
  largest force 7.3 meV/Å
point 5
DAV:  11    -0.143446600019E+04   -0.39315E-06   -0.33153E-06  6240   0.538E-03
   1 F= -.14344660E+04 E0= -.14344660E+04  d E =0.000000E+00
  in kB      -3.59887    -0.22708    -0.21874     0.11780     0.06579     0.04694
  largest force 6.4 meV/Å
point 6
DAV:  15    -0.143446708995E+04   -0.53824E-06   -0.60751E-07  4425   0.404E-03
   1 F= -.14344671E+04 E0= -.14344671E+04  d E =0.000000E+00
  in kB      -3.54877    -0.28173    -0.29036    -0.07659    -0.01434     0.06503
  largest force 20.4 meV/Å
point 7
DAV:  12    -0.143446779388E+04    0.73198E-06   -0.59148E-06  6540   0.839E-03
   1 F= -.14344678E+04 E0= -.14344678E+04  d E =0.000000E+00
  in kB      -3.61240    -0.26681    -0.25882     0.06152     0.02548     0.05156
  largest force 38.0 meV/Å
point 8
DAV:  11    -0.143446695464E+04   -0.97845E-06   -0.45329E-06  7575   0.846E-03
   1 F= -.14344670E+04 E0= -.14344670E+04  d E =0.000000E+00
  in kB      -3.62711    -0.34101    -0.31203    -0.09380    -0.08129     0.05948
  largest force 17.3 meV/Å
point 9
DAV:  12    -0.143446835418E+04   -0.19078E-06   -0.69071E-07  4455   0.483E-03
   1 F= -.14344684E+04 E0= -.14344684E+04  d E =0.000000E+00
  in kB      -3.60649    -0.26033    -0.25437     0.01601    -0.01177     0.05211
  largest force 5.5 meV/Å
point 10
DAV:  10    -0.143446895559E+04   -0.62046E-06   -0.91393E-07  4920   0.449E-03
   1 F= -.14344690E+04 E0= -.14344690E+04  d E =0.000000E+00
  in kB      -3.60157    -0.26759    -0.24582     0.02881    -0.00337     0.05210
  largest force 4.3 meV/Å
```

The last point's cell, positions and forces are:

```
  volume of cell :     2321.89
      direct lattice vectors                 reciprocal lattice vectors
     6.263294813  0.015929663 -0.072041784     0.159770453  0.001390070  0.009877499
     0.023749292 -8.698266999  0.839966300     0.000155919 -0.116135786 -0.012124029
     2.624385442  4.501228027-43.083404704    -0.000264120 -0.002266541 -0.023463683

 POSITION                                       TOTAL-FORCE (eV/Angst)
 -----------------------------------------------------------------------------------
      2.72672     -5.36878    -13.69727         0.001042     -0.000570     -0.000390
      2.71572      0.40317    -14.24120         0.001663     -0.000195      0.000157
      5.83008     -1.01137    -14.15093         0.000521     -0.000586     -0.000336
      5.84885     -3.93831    -13.86318         0.000096     -0.000347      0.001086
      5.54401      3.74393    -38.04389        -0.000007      0.000783     -0.000592
      5.50798     -1.29797    -41.81525        -0.000028      0.000470      0.000892
      2.52267      0.88832    -29.23286        -0.000205     -0.002216      0.000149
      2.48925     -4.22624    -32.99238        -0.000539      0.000132      0.000691
      5.75721     -2.81935    -20.38797        -0.000396      0.001313     -0.000327
      5.70295      1.34160    -25.05892        -0.000628     -0.002736      0.000093
      5.78916      1.65499    -16.74028         0.000621     -0.000056      0.000907
      5.90809     -6.60443    -11.27620        -0.000646     -0.000923     -0.001506
      2.82076     -2.02416     -3.33602         0.000371      0.003967     -0.001677
      2.79590     -6.53787     -7.17090         0.000120     -0.000436      0.000892
      2.42551     -0.61253    -37.58906        -0.000097      0.000129     -0.001482
      8.62661      3.06103    -42.26204        -0.000030      0.000239     -0.000077
      5.66499     -3.45055    -28.84532        -0.000318     -0.002935      0.000551
      5.61032      0.12941    -33.45157        -0.000608      0.000849      0.001271
      2.61675      1.52485    -20.78773        -0.000204     -0.000647      0.001793
      2.58089     -3.01865    -24.59268        -0.000448     -0.000761     -0.000508
      2.65771     -2.69962    -16.28097         0.000114     -0.000042      0.000553
      2.75262     -2.26671    -11.65661        -0.000951      0.000340     -0.001793
      5.96560     -6.36549     -2.96617         0.000442      0.003607     -0.000359
      5.91251     -2.18181     -7.61350         0.000114      0.000619      0.000011
 -----------------------------------------------------------------------------------
    total drift:                                0.009470     -0.001935      0.001220
```

Step 6:

```
point 1
DAV:  13    -0.143430281325E+04   -0.32560E-06   -0.44127E-07  4545   0.363E-03
   1 F= -.14343028E+04 E0= -.14343028E+04  d E =0.000000E+00
  in kB      -4.34559    -0.76552    -0.78289     0.06617    -0.01843     0.08663
  largest force 20.9 meV/Å
point 2
DAV:  12    -0.143430998239E+04   -0.38220E-06   -0.13665E-06  5385   0.542E-03
   1 F= -.14343100E+04 E0= -.14343100E+04  d E =0.000000E+00
  in kB      -4.05298    -0.13873    -0.18374     0.10545    -0.10959     0.06252
  largest force 25.4 meV/Å
point 3
DAV:  10    -0.143431259430E+04    0.79512E-06   -0.73964E-06  8415   0.899E-03
   1 F= -.14343126E+04 E0= -.14343126E+04  d E =0.000000E+00
  in kB      -4.09309    -0.32945    -0.32842     0.04858    -0.01644     0.05246
  largest force 13.6 meV/Å
point 4
DAV:  31    -0.143431382925E+04    0.28607E-06   -0.32771E-07  4320   0.257E-03
   1 F= -.14343138E+04 E0= -.14343138E+04  d E =0.000000E+00
  in kB      -4.06259    -0.35527    -0.36145     0.07895     0.03764     0.04779
  largest force 20.8 meV/Å
point 5
DAV:  14    -0.143431059486E+04   -0.46852E-06   -0.30283E-06  6270   0.726E-03
   1 F= -.14343106E+04 E0= -.14343106E+04  d E =0.000000E+00
  in kB      -3.72303    -0.45871    -0.40234     0.08563     0.17674     0.04009
  largest force 74.0 meV/Å
point 6
DAV:  14    -0.143431632997E+04    0.41384E-06   -0.18757E-06  5310   0.978E-03
   1 F= -.14343163E+04 E0= -.14343163E+04  d E =0.000000E+00
  in kB      -3.96888    -0.29440    -0.30277     0.08284     0.04826     0.04633
  largest force 17.3 meV/Å
point 7
DAV:  13    -0.143432209921E+04   -0.11035E-05   -0.20716E-06  5625   0.659E-03
   1 F= -.14343221E+04 E0= -.14343221E+04  d E =0.000000E+00
  in kB      -3.78342    -0.30642    -0.18303     0.07216     0.07970     0.04537
  largest force 36.6 meV/Å
point 8
DAV:  13    -0.143432761957E+04   -0.14522E-06   -0.71829E-06  7725   0.825E-03
   1 F= -.14343276E+04 E0= -.14343276E+04  d E =0.000000E+00
  in kB      -3.44874    -0.22097    -0.06863     0.05599     0.09668     0.03794
  largest force 41.6 meV/Å
point 9
DAV:  13    -0.143432090847E+04   -0.10991E-05   -0.30129E-06  5925   0.779E-03
   1 F= -.14343209E+04 E0= -.14343209E+04  d E =0.000000E+00
  in kB      -2.78332    -0.03870    -0.10530     0.18152     0.07904     0.03200
  largest force 141.2 meV/Å
point 10
DAV:  13    -0.143433171026E+04    0.32778E-06   -0.31676E-06  6375   0.652E-03
   1 F= -.14343317E+04 E0= -.14343317E+04  d E =0.000000E+00
  in kB      -3.43760    -0.12780    -0.13867     0.08155     0.04756     0.04396
  largest force 20.8 meV/Å
point 11
DAV:  11    -0.143433457042E+04    0.49600E-06   -0.33368E-06  6555   0.820E-03
   1 F= -.14343346E+04 E0= -.14343346E+04  d E =0.000000E+00
  in kB      -3.45091    -0.27670    -0.30555     0.07945    -0.00124     0.05124
  largest force 18.4 meV/Å
point 12
DAV:  13    -0.143433457043E+04    0.15241E-06   -0.15199E-06  6225   0.401E-03
   1 F= -.14343346E+04 E0= -.14343346E+04  d E =0.000000E+00
  in kB      -3.43888    -0.26339    -0.28925     0.07977    -0.00105     0.05179
  largest force 19.2 meV/Å
point 13
DAV:  11    -0.143433577880E+04   -0.30723E-06   -0.16168E-06  5280   0.646E-03
   1 F= -.14343358E+04 E0= -.14343358E+04  d E =0.000000E+00
  in kB      -3.35745    -0.19763    -0.15338     0.03983     0.00828     0.04710
  largest force 10.3 meV/Å
```

The last point's cell, positions and forces are:

```
  volume of cell :     2331.57
      direct lattice vectors                 reciprocal lattice vectors
     6.451307957  0.022401585 -0.071067542     0.155114268  0.001274029  0.010109393
     0.015951098 -8.665239011  0.847283844     0.000264815 -0.116647882 -0.012730091
     2.711658445  4.610193707-42.187543061    -0.000255981 -0.002344872 -0.023976377

 POSITION                                       TOTAL-FORCE (eV/Angst)
 -----------------------------------------------------------------------------------
      3.03464     -5.33236    -13.39778        -0.008828     -0.005198      0.000478
      3.02055      0.43820    -13.95652         0.000848      0.002575      0.000882
      5.77722     -0.99487    -13.86598        -0.000969     -0.004011      0.002055
      5.78524     -3.88516    -13.53976         0.007545      0.002419     -0.002072
      5.71312      3.87290    -37.24702        -0.000471      0.000452     -0.000799
      5.68994     -1.09461    -40.93059        -0.000839      0.003673     -0.003264
      2.60400      0.85343    -28.60330        -0.000500     -0.002752      0.000879
      2.55323     -4.13678    -32.27647        -0.000578     -0.000205      0.001428
      5.86191     -2.77181    -19.92656         0.000247     -0.000573     -0.000251
      5.89082      1.29189    -24.50137        -0.000646     -0.003120     -0.001996
      6.19274      1.68591    -16.41019         0.004018      0.003802     -0.005585
      6.30038     -6.56693    -11.01074         0.001784      0.000133      0.004377
      2.89827     -1.80226     -3.30124         0.000690      0.002686      0.002433
      2.94779     -6.41140     -7.02230         0.000103      0.000393     -0.001545
      2.50280     -0.47170    -36.79628         0.000623      0.000735     -0.000716
      8.88914      3.25317    -41.38440         0.000828      0.002003     -0.002245
      5.81975     -3.46455    -28.21083         0.001068     -0.004096      0.001994
      5.77790      0.20591    -32.74377         0.000659      0.000217      0.001433
      2.75970      1.55051    -20.32330         0.000656     -0.001932     -0.000242
      2.63153     -3.05574    -24.03724         0.000831     -0.001529     -0.001686
      2.51735     -2.66367    -15.94396        -0.002389     -0.000642     -0.003301
      2.60768     -2.23381    -11.39199        -0.003331      0.001432      0.004385
      6.17321     -6.12310     -2.91936        -0.000543      0.002242      0.003376
      6.03710     -2.07212     -7.48093        -0.000803      0.001296     -0.000019
 -----------------------------------------------------------------------------------
    total drift:                               -0.002757     -0.001099      0.000307
```

The table follows the longest of each kind of bond that the unstrained crystal has, which are the contacts within 1.2 times an atom's nearest distance and under 1 Å longer than the sum of the covalent radii. Together, the steps are:

| strain (%) | stress (GPa) | energy (meV/atom) | volume (Å³/atom) | space group | longest Fr–Hg (Å) | longest Hg–Hg (Å) |
| --- | --- | --- | --- | --- | --- | --- |
| 0.00 | -0.010 | 0.00 | 92.977 | P1 | 3.929 | 3.127 |
| 3.00 | 0.068 | 0.52 | 93.587 | P1 | 3.960 | 3.178 |
| 6.09 | 0.123 | 2.12 | 94.008 | P1 | 4.008 | 3.224 |
| 9.27 | 0.187 | 3.85 | 94.671 | P1 | 4.063 | 3.299 |
| 12.54 | 0.286 | 7.87 | 95.985 | P1 | 4.123 | 3.377 |
| 15.92 | 0.343 | 13.25 | 96.746 | P1 | 4.194 | 3.462 |
| 19.40 | 0.319 | 18.79 | 97.149 | P1 | 4.245 | 3.974 |

In the relaxed steps the other five stresses stay within 0.012 GPa of the unstrained cell's. The first step's rise in stress over its strain is 2.6 GPa, where the elastic tensor, calculated separately, gives 3.8 for a very small one. The work of a step is the mean of stress times volume at its two ends, times its logarithmic strain, summed over the components. Up to step 5 that comes to 14.7 meV per atom, against a rise in energy of 13.2.

The highest stress is 0.34 GPa, at step 5, so the peak lies at a strain between 12.5 and 19.4%. The curve doesn't bend steadily downwards before it, so the steps set no upper limit, and the strength is at least that. At step 6 the bond that has stretched most in proportion, which need not be the longest, is Hg–Hg, from 3.10 Å at rest to 3.97.

### The shear on (0 0 1) along [1 0 0]

In Cartesian axes the plane's normal is (0.01, 0.01, 1.00), and the side that it faces slides along (1.00, 0.00, -0.01). Each step adds a strain of 4% to the last cell.

Step 1:

```
point 1
DAV:  13    -0.143476924762E+04   -0.10156E-05   -0.16425E-06  5790   0.397E-03
   1 F= -.14347692E+04 E0= -.14347692E+04  d E =0.000000E+00
  in kB      -0.03421    -0.18093     0.28800    -0.03164     0.20068    -0.25058
  largest force 17.2 meV/Å
point 2
DAV:  12    -0.143477656867E+04   -0.10888E-05   -0.25837E-06  5625   0.637E-03
   1 F= -.14347766E+04 E0= -.14347766E+04  d E =0.000000E+00
  in kB       0.11745    -0.09213    -0.06137     0.15759     0.13032    -0.20133
  largest force 11.3 meV/Å
point 3
DAV:  12    -0.143478011418E+04   -0.91493E-06   -0.13165E-06  4770   0.527E-03
   1 F= -.14347801E+04 E0= -.14347801E+04  d E =0.000000E+00
  in kB      -0.10815    -0.35905    -0.26217     0.06378     0.06808    -0.17620
  largest force 8.1 meV/Å
point 4
DAV:   9    -0.143478109868E+04   -0.30921E-06   -0.11412E-05  8160   0.193E-02
   1 F= -.14347811E+04 E0= -.14347811E+04  d E =0.000000E+00
  in kB      -0.13494    -0.26681    -0.27406     0.06356     0.02890    -0.16511
  largest force 4.2 meV/Å
point 5
DAV:  11    -0.143478127163E+04   -0.31112E-06   -0.60413E-07  4410   0.418E-03
   1 F= -.14347813E+04 E0= -.14347813E+04  d E =0.000000E+00
  in kB      -0.07276    -0.22469    -0.26116     0.03971     0.00651    -0.16345
  largest force 13.6 meV/Å
point 6
DAV:  11    -0.143478145524E+04   -0.14823E-06   -0.47683E-07  4410   0.474E-03
   1 F= -.14347815E+04 E0= -.14347815E+04  d E =0.000000E+00
  in kB      -0.05700    -0.21731    -0.24731     0.03345     0.00680    -0.16962
  largest force 3.2 meV/Å
```

The last point's cell, positions and forces are:

```
  volume of cell :     2231.95
      direct lattice vectors                 reciprocal lattice vectors
     5.397752750 -0.071708986 -0.060758128     0.185316537  0.002861105  0.001443068
     0.142958293 -9.293259742  0.066841894    -0.001451641 -0.107641023 -0.001921854
     0.334424334  0.790238118-44.513009349    -0.000255128 -0.000165542 -0.022470198

 POSITION                                       TOTAL-FORCE (eV/Angst)
 -----------------------------------------------------------------------------------
      1.69001     -7.12768    -14.77739        -0.000433      0.000501     -0.000080
      1.60784     -0.92639    -14.81693        -0.000673     -0.003041     -0.000724
      4.31755     -2.51681    -14.84041        -0.000628      0.000170     -0.000207
      4.37850     -5.60893    -14.81452        -0.001087     -0.002845     -0.000738
      3.14654      0.18861    -39.32449         0.000419      0.000777      0.000254
      2.83129     -6.08373    -43.72194         0.000153      0.000601      0.000067
      1.17481     -1.16808    -30.39727        -0.000338      0.000071      0.000076
      0.90847     -7.42830    -34.79096        -0.000407     -0.000215     -0.000080
      4.37945     -2.58496    -21.53429         0.000142     -0.000434      0.000392
      4.29625     -8.86869    -25.93875        -0.000321      0.000439      0.000482
      4.39204     -8.73148    -17.16317         0.000731      0.001349     -0.000205
      4.44726     -8.68959    -12.42596         0.000803     -0.000006     -0.000175
      2.04433     -3.86261     -3.66332         0.000140     -0.000336     -0.000232
      1.66870     -0.85644     -8.13665         0.000660      0.000075     -0.000288
      0.50893     -4.42217    -39.26082         0.000206      0.000646      0.000388
      5.47285     -1.47210    -43.78574         0.000071      0.000375      0.000075
      3.92918     -5.85016    -30.39119        -0.000379      0.000200     -0.000067
      3.54851     -2.81826    -34.85633        -0.000321     -0.000146     -0.000336
      1.74880     -7.19687    -21.46953        -0.000221      0.000151      0.000953
      1.51742     -4.18651    -25.94119        -0.000610      0.000930      0.000718
      1.62270     -4.04859    -17.16668         0.000483      0.001283      0.000356
      1.67668     -4.00780    -12.42886         0.000779     -0.000119     -0.000097
      4.80699     -8.54631     -3.66339         0.000258     -0.000142     -0.000062
      4.43531     -5.53793     -8.12805         0.000573     -0.000284     -0.000471
 -----------------------------------------------------------------------------------
    total drift:                               -0.003342     -0.003681     -0.001222
```

Step 2:

```
point 1
DAV:  13    -0.143475834162E+04   -0.10671E-05   -0.14350E-06  5775   0.388E-03
   1 F= -.14347583E+04 E0= -.14347583E+04  d E =0.000000E+00
  in kB      -0.08509    -0.24143    -0.13487    -0.08842     0.02934    -0.65070
  largest force 51.2 meV/Å
point 2
DAV:  11    -0.143476594646E+04   -0.54408E-06   -0.13500E-06  5175   0.486E-03
   1 F= -.14347659E+04 E0= -.14347659E+04  d E =0.000000E+00
  in kB      -0.04358    -0.22747    -0.16738     0.14962     0.05027    -0.29000
  largest force 11.6 meV/Å
point 3
DAV:  10    -0.143476771946E+04   -0.11066E-05   -0.16285E-06  5190   0.492E-03
   1 F= -.14347677E+04 E0= -.14347677E+04  d E =0.000000E+00
  in kB      -0.12082    -0.21614    -0.15550    -0.02024     0.02473    -0.29511
  largest force 8.6 meV/Å
point 4
DAV:   8    -0.143476752154E+04   -0.11521E-05   -0.11153E-05  8370   0.112E-02
   1 F= -.14347675E+04 E0= -.14347675E+04  d E =0.000000E+00
  in kB      -0.07164    -0.25888    -0.25839     0.02638     0.02565    -0.31029
  largest force 6.2 meV/Å
point 5
DAV:  10    -0.143476740995E+04   -0.29146E-06   -0.13702E-06  5280   0.609E-03
   1 F= -.14347674E+04 E0= -.14347674E+04  d E =0.000000E+00
  in kB      -0.06370    -0.24448    -0.26573     0.09708     0.01594    -0.29436
  largest force 12.4 meV/Å
point 6
DAV:  10    -0.143476789474E+04   -0.21473E-06   -0.69306E-07  4410   0.476E-03
   1 F= -.14347679E+04 E0= -.14347679E+04  d E =0.000000E+00
  in kB      -0.07990    -0.23722    -0.23605     0.06991     0.01281    -0.27749
  largest force 4.8 meV/Å
point 7
DAV:  10    -0.143476805114E+04    0.80472E-08   -0.81114E-07  4425   0.486E-03
   1 F= -.14347681E+04 E0= -.14347681E+04  d E =0.000000E+00
  in kB      -0.05902    -0.25293    -0.22815     0.02138     0.01324    -0.27291
  largest force 8.0 meV/Å
```

The last point's cell, positions and forces are:

```
  volume of cell :     2234.09
      direct lattice vectors                 reciprocal lattice vectors
     5.384235395 -0.089339512 -0.060741890     0.185716422  0.003417132 -0.005998368
     0.171489810 -9.308589741  0.006634797    -0.001796460 -0.107461599 -0.001185285
    -1.449132793  0.515858526-44.572960288    -0.000253353 -0.000020653 -0.022427129

 POSITION                                       TOTAL-FORCE (eV/Angst)
 -----------------------------------------------------------------------------------
      1.11821     -7.23755    -14.84928         0.006370     -0.003282     -0.002308
      1.02469     -1.02739    -14.85141        -0.005304      0.003292      0.000453
      3.72441     -2.62786    -14.88316         0.006752     -0.003538     -0.002468
      3.80241     -5.72636    -14.87869        -0.004964      0.003309      0.000519
      1.56597     -0.04008    -39.38296         0.000037     -0.001435      0.001012
      1.11038     -6.36108    -43.82632         0.000265      0.001995     -0.000706
     -0.05927     -1.35617    -30.43860        -0.000402      0.001071     -0.000191
     -0.49092     -7.66452    -34.88882        -0.000554     -0.001663      0.000576
      3.57494     -2.68119    -21.57921         0.000513      0.000649      0.001026
      3.29798     -9.01785    -26.02344         0.000112      0.001107     -0.000211
      3.81777     -8.83586    -17.24732        -0.001632     -0.000215     -0.000039
      3.88322     -8.82848    -12.50856         0.001461      0.000955      0.001701
      1.87837     -3.93181     -3.69722        -0.000466     -0.002047      0.000739
      1.27807     -0.99652     -8.15081        -0.000457     -0.001604     -0.001014
     -1.03259     -4.65391    -39.34529         0.000168      0.001919     -0.000466
      3.71023     -1.74654    -43.86167         0.000082     -0.002385      0.000347
      2.69909     -6.05356    -30.46635        -0.000373     -0.000702      0.000518
      2.13170     -3.05885    -34.91939        -0.000538      0.001479     -0.000388
      0.97135     -7.29022    -21.54331         0.000348      0.000492      0.000637
      0.49958     -4.31837    -25.99699         0.000462      0.000464     -0.000066
      1.04014     -4.13690    -17.22037        -0.001962      0.000095     -0.000216
      1.10580     -4.12900    -12.48139         0.001421      0.000269      0.001436
      4.66633     -8.63364     -3.72292        -0.000532      0.000309      0.000084
      4.06236     -5.69788     -8.17648        -0.000809     -0.000530     -0.000975
 -----------------------------------------------------------------------------------
    total drift:                               -0.000299      0.001195     -0.001169
```

Step 3:

```
point 1
DAV:  12    -0.143473985111E+04   -0.84823E-06   -0.58235E-06  6330   0.571E-03
   1 F= -.14347399E+04 E0= -.14347399E+04  d E =0.000000E+00
  in kB      -0.06059    -0.22980    -0.16569    -0.11558     0.05471    -0.75112
  largest force 50.2 meV/Å
point 2
DAV:  12    -0.143474592622E+04   -0.26107E-06   -0.59681E-07  4440   0.424E-03
   1 F= -.14347459E+04 E0= -.14347459E+04  d E =0.000000E+00
  in kB      -0.09665    -0.29705    -0.15371     0.27025     0.07506    -0.32075
  largest force 18.4 meV/Å
point 3
DAV:  11    -0.143475009120E+04   -0.37901E-06   -0.83907E-07  4440   0.489E-03
   1 F= -.14347501E+04 E0= -.14347501E+04  d E =0.000000E+00
  in kB      -0.17219    -0.16925    -0.21141    -0.03922     0.01358    -0.35279
  largest force 8.7 meV/Å
point 4
DAV:  10    -0.143474968295E+04   -0.43500E-06   -0.86446E-07  4440   0.480E-03
   1 F= -.14347497E+04 E0= -.14347497E+04  d E =0.000000E+00
  in kB       0.01552    -0.26547    -0.26333    -0.00802     0.03212    -0.41519
  largest force 12.2 meV/Å
point 5
DAV:   9    -0.143475072286E+04   -0.85095E-06   -0.18411E-06  5865   0.644E-03
   1 F= -.14347507E+04 E0= -.14347507E+04  d E =0.000000E+00
  in kB      -0.05910    -0.29498    -0.26973     0.08134     0.02259    -0.39760
  largest force 6.4 meV/Å
point 6
DAV:  10    -0.143475207810E+04   -0.51555E-06   -0.71660E-07  4500   0.437E-03
   1 F= -.14347521E+04 E0= -.14347521E+04  d E =0.000000E+00
  in kB      -0.17429    -0.20167    -0.18942     0.05330    -0.00079    -0.33923
  largest force 8.9 meV/Å
point 7
DAV:  10    -0.143475269335E+04   -0.11623E-05   -0.18716E-06  5805   0.503E-03
   1 F= -.14347527E+04 E0= -.14347527E+04  d E =0.000000E+00
  in kB      -0.07253    -0.21165    -0.18065     0.03412     0.00239    -0.30176
  largest force 7.5 meV/Å
point 8
DAV:  13    -0.143475322108E+04   -0.93849E-07   -0.44144E-07  4485   0.325E-03
   1 F= -.14347532E+04 E0= -.14347532E+04  d E =0.000000E+00
  in kB      -0.02945    -0.27978    -0.27744     0.02759    -0.00885    -0.26870
  largest force 7.3 meV/Å
point 9
DAV:  10    -0.143475356948E+04   -0.63731E-06   -0.99886E-07  4800   0.413E-03
   1 F= -.14347536E+04 E0= -.14347536E+04  d E =0.000000E+00
  in kB      -0.05488    -0.25434    -0.27457     0.03967    -0.01063    -0.27384
  largest force 9.4 meV/Å
```

The last point's cell, positions and forces are:

```
  volume of cell :     2235.92
      direct lattice vectors                 reciprocal lattice vectors
     5.366596738 -0.123057131 -0.061121555     0.186290544  0.004649477 -0.013512871
     0.224212891 -9.342568325 -0.123534979    -0.002451697 -0.107100594  0.000363610
    -3.232125250 -0.077379786-44.585206654    -0.000248591  0.000290376 -0.022411447

 POSITION                                       TOTAL-FORCE (eV/Angst)
 -----------------------------------------------------------------------------------
      0.57501     -7.46641    -14.95559         0.001546     -0.000740     -0.000333
      0.44782     -1.22738    -14.86960         0.000904      0.000621      0.001481
      3.14578     -2.85656    -14.92444         0.001818     -0.000899     -0.000109
      3.24278     -5.96039    -14.96231         0.000933      0.000632      0.001226
      0.00599     -0.54917    -39.38962         0.000715      0.002702     -0.001171
     -0.56679     -6.98390    -43.92429        -0.000023     -0.000472      0.001841
     -1.30879     -1.76828    -30.49072        -0.000374      0.009360      0.000809
     -1.90407     -8.18389    -35.01524        -0.000748      0.000432      0.002701
      2.94793     -2.82277    -21.64492        -0.000178      0.000938      0.003973
      2.34245     -9.32738    -26.17831         0.001166      0.001926     -0.003012
      3.26748     -9.04473    -17.37578         0.000441     -0.002676     -0.001839
      3.34940     -9.11591    -12.63256        -0.002157      0.001896     -0.000715
      1.68698     -4.12462     -3.73283        -0.001097      0.003371     -0.000446
      0.71777     -1.34997     -8.15497        -0.001034     -0.001295     -0.001144
     -2.53776     -5.15390    -39.42414         0.000260     -0.002171     -0.001419
      1.98102     -2.37390    -43.88314         0.000367     -0.000109     -0.001481
      1.47075     -6.47608    -30.57682        -0.000381     -0.008623     -0.000460
      0.68666     -3.57389    -34.98302        -0.000524     -0.000958     -0.000615
      0.37692     -7.43234    -21.67677        -0.000106      0.001732      0.003503
     -0.46981     -4.58906    -26.09115         0.001021     -0.001517      0.002070
      0.47185     -4.31138    -17.28333         0.000783     -0.003072     -0.002278
      0.55271     -4.38324    -12.54073        -0.002111      0.001922     -0.000305
      4.50432     -8.85036     -3.82925        -0.000909     -0.003120     -0.000069
      3.49588     -6.08357     -8.24615        -0.000311      0.000123     -0.002207
 -----------------------------------------------------------------------------------
    total drift:                                0.002003      0.000646     -0.000457
```

Step 4:

```
point 1
DAV:  12    -0.143472464328E+04   -0.10267E-05   -0.51654E-06  6360   0.558E-03
   1 F= -.14347246E+04 E0= -.14347246E+04  d E =0.000000E+00
  in kB      -0.06673    -0.25729    -0.20655    -0.05396     0.03182    -0.76188
  largest force 55.1 meV/Å
point 2
DAV:  12    -0.143473275608E+04   -0.20225E-06   -0.55621E-07  4470   0.418E-03
   1 F= -.14347328E+04 E0= -.14347328E+04  d E =0.000000E+00
  in kB      -0.07222    -0.28267    -0.15274     0.17989     0.05725    -0.32407
  largest force 19.4 meV/Å
point 3
DAV:  10    -0.143473517811E+04   -0.92106E-06   -0.15751E-06  5115   0.628E-03
   1 F= -.14347352E+04 E0= -.14347352E+04  d E =0.000000E+00
  in kB      -0.11940    -0.21250    -0.20195    -0.00056     0.01042    -0.33568
  largest force 21.9 meV/Å
point 4
DAV:   8    -0.143473605558E+04   -0.10863E-05   -0.10875E-05  9375   0.117E-02
   1 F= -.14347361E+04 E0= -.14347361E+04  d E =0.000000E+00
  in kB      -0.06964    -0.24826    -0.28126    -0.01840     0.00441    -0.40071
  largest force 10.5 meV/Å
point 5
DAV:  10    -0.143473668442E+04   -0.73184E-06   -0.11391E-06  4935   0.511E-03
   1 F= -.14347367E+04 E0= -.14347367E+04  d E =0.000000E+00
  in kB      -0.03663    -0.30457    -0.26456     0.08377     0.01046    -0.38927
  largest force 8.7 meV/Å
point 6
DAV:  10    -0.143473863357E+04   -0.60397E-06   -0.75738E-07  5025   0.401E-03
   1 F= -.14347386E+04 E0= -.14347386E+04  d E =0.000000E+00
  in kB      -0.09226    -0.24281    -0.21859     0.08242     0.02248    -0.31800
  largest force 7.6 meV/Å
point 7
DAV:  12    -0.143474128706E+04   -0.54429E-06   -0.10121E-06  5190   0.420E-03
   1 F= -.14347413E+04 E0= -.14347413E+04  d E =0.000000E+00
  in kB      -0.10319    -0.19664    -0.15762     0.02627     0.01379    -0.21936
  largest force 10.0 meV/Å
point 8
DAV:  12    -0.143474335598E+04   -0.45649E-06   -0.44222E-07  4650   0.295E-03
   1 F= -.14347434E+04 E0= -.14347434E+04  d E =0.000000E+00
  in kB      -0.11512    -0.20814    -0.23424     0.02979     0.00327    -0.16995
  largest force 9.9 meV/Å
point 9
DAV:  13    -0.143474335698E+04   -0.32374E-07   -0.13200E-06  5730   0.419E-03
   1 F= -.14347434E+04 E0= -.14347434E+04  d E =0.000000E+00
  in kB      -0.11686    -0.20904    -0.23476     0.02950     0.00339    -0.16997
  largest force 10.1 meV/Å
point 10
DAV:  10    -0.143474255542E+04   -0.40627E-06   -0.10483E-06  4605   0.536E-03
   1 F= -.14347426E+04 E0= -.14347426E+04  d E =0.000000E+00
  in kB      -0.01412    -0.29716    -0.25928     0.09207     0.02492    -0.21333
  largest force 16.0 meV/Å
point 11
DAV:   9    -0.143474380662E+04   -0.75571E-06   -0.14347E-06  5865   0.658E-03
   1 F= -.14347438E+04 E0= -.14347438E+04  d E =0.000000E+00
  in kB      -0.09584    -0.23350    -0.24439     0.04003     0.00849    -0.19795
  largest force 4.9 meV/Å
```

The last point's cell, positions and forces are:

```
  volume of cell :     2234.72
      direct lattice vectors                 reciprocal lattice vectors
     5.364379856 -0.146400355 -0.061952873     0.186324076  0.005591499 -0.021072063
     0.255035992 -9.357150765 -0.227844344    -0.002900905 -0.106989175  0.001641493
    -5.017635529 -0.546885105-44.512214766    -0.000244480  0.000539862 -0.022444817

 POSITION                                       TOTAL-FORCE (eV/Angst)
 -----------------------------------------------------------------------------------
      0.00389     -7.65439    -15.01308        -0.000571      0.000604     -0.000028
     -0.14210     -1.40160    -14.85946         0.000179     -0.000808      0.000206
      2.55750     -3.04866    -14.92956        -0.000627      0.000778     -0.000051
      2.66617     -6.15341    -15.00460         0.000250     -0.000284      0.000102
     -1.53848     -0.96862    -39.33511         0.000707      0.000006      0.000372
     -2.23422     -7.47730    -43.92374         0.001135     -0.001147     -0.000480
     -2.55733     -2.05518    -30.46007        -0.001094      0.003389      0.000432
     -3.33608     -8.58078    -35.04503        -0.001361     -0.001955      0.000009
      2.33679     -2.86937    -21.63340         0.002775      0.001357      0.002342
      1.39233     -9.54028    -26.24304        -0.000071      0.000357     -0.000862
      2.70627     -9.21859    -17.44864        -0.002905     -0.001773     -0.000696
      2.77525     -9.34214    -12.71390         0.000945      0.000748      0.000112
      1.64036     -4.17473     -3.77012         0.003218      0.002625     -0.001802
     -0.00380     -1.69660     -8.16669        -0.004286     -0.002421      0.000125
     -4.08034     -5.57432    -39.41915         0.000821     -0.000728      0.000078
      0.31075     -2.87613    -43.83798         0.000631      0.002392     -0.000424
      0.23648     -6.79939    -30.59962        -0.000614     -0.003316      0.000458
     -0.76072     -3.98129    -34.96247        -0.000925      0.001591     -0.001238
     -0.19571     -7.47468    -21.71667         0.002389      0.000192      0.002104
     -1.43204     -4.78669    -26.09677         0.000115     -0.000375      0.000758
     -0.10609     -4.46614    -17.30334        -0.001798     -0.002427     -0.001089
     -0.03737     -4.59033    -12.56924         0.002447     -0.000001      0.000473
      4.46348     -8.92607     -3.91866         0.003400      0.001351     -0.000623
      2.78895     -6.44989     -8.30810        -0.004760     -0.000155     -0.000275
 -----------------------------------------------------------------------------------
    total drift:                                0.001738      0.002258      0.001247
```

The table follows the longest of each kind of bond that the unstrained crystal has, which are the contacts within 1.2 times an atom's nearest distance and under 1 Å longer than the sum of the covalent radii. Together, the steps are:

| strain (%) | stress (GPa) | energy (meV/atom) | volume (Å³/atom) | space group | longest Fr–Hg (Å) | longest Hg–Hg (Å) |
| --- | --- | --- | --- | --- | --- | --- |
| 0.00 | -0.001 | 0.00 | 92.977 | P1 | 3.929 | 3.127 |
| 4.00 | 0.017 | 0.22 | 92.998 | P1 | 3.946 | 3.142 |
| 7.98 | 0.027 | 0.78 | 93.087 | P1 | 3.957 | 3.139 |
| 11.95 | 0.027 | 1.39 | 93.163 | P1 | 3.977 | 3.153 |
| 15.95 | 0.020 | 1.79 | 93.114 | P1 | 3.977 | 3.165 |

In the relaxed steps the other five stresses stay within 0.005 GPa of the unstrained cell's. The first step's rise in stress over its strain is 0.5 GPa, where the elastic tensor, calculated separately, gives 0.5 for a very small one. The work of a step is the mean of stress times volume at its two ends, times its logarithmic strain, summed over the components. Up to step 3 that comes to 1.5 meV per atom, against a rise in energy of 1.4.

The highest stress is 0.03 GPa, at step 3, so the peak lies at a strain between 8.0 and 16.0%. If the curve bends downwards, no step rises by more than the one before it, so the peak is at most 2 × 0.027 − 0.017 = 0.04 GPa. The strength is then 0.03 to 0.04 GPa. At step 4 the bond that has stretched most in proportion, which need not be the longest, is Fr–Hg, from 3.92 Å at rest to 3.98.

### All the loads

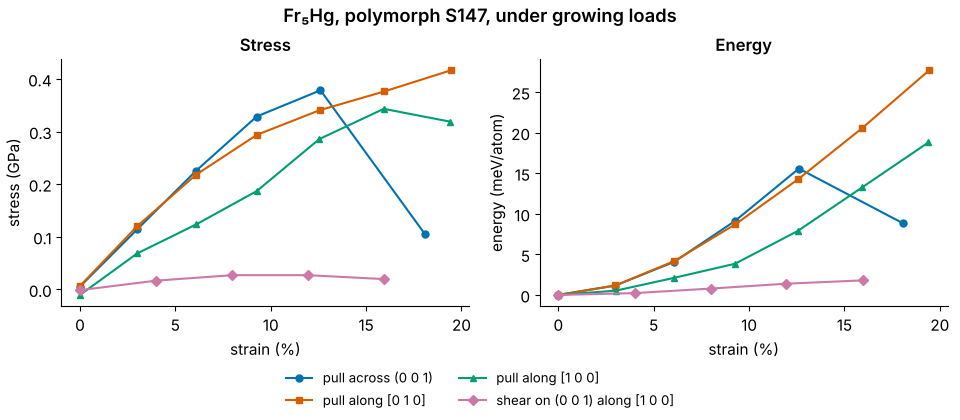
The stress (left) and the energy (right) of polymorph S147 along each load, with the other strains and the atoms relaxed at every step. A curve's peak, which lies near its highest point, is its ideal strength. A curve that ends without a peak gives only a lower bound on its strength.

In the pull across (0 0 1), step 5 stopped short of the limits, with a force of 20 meV/Å. These strengths are for a perfect crystal at 0 K, with its symmetry kept, and along these loads alone. The weakest direction may be another, and vibrations and flaws would lower them all. Their ranges come from the steps' size alone, and leave out the k-mesh and the functional's error.

